# Simulated properties of Ta3Al5Te12N2, polymorph S1 (part 2 of 2)

The nominal charges in Ta3Al5Te12N2 are Ta +5, Al +3, Te -2 and N -3. A structure search gave the polymorphs and their orderings their names. “The learned potential” is the interatomic potential of that search. PET-MAD and PET-OMat are open learned potentials, and are named wherever they're used. Our DFT code, like VASP, is a plane-wave DFT code. These logs supplement a report on the compound, whose other calculations supply the inputs that aren't derived here.

S2, an ordered state of polymorph S1, as relaxed in r²SCAN+rVV10 with no U, in fractional coordinates:
P1; a 7.885, b 10.676, c 15.804, α 97.1, β 93.9, γ 94.2
Ta 0.765 0.438 0.777
Ta 0.090 0.533 0.894
Ta 0.045 0.405 0.647
Ta 0.269 0.349 0.787
Ta 0.493 0.537 0.894
Ta 0.464 0.413 0.645
Al 0.783 0.788 0.724
Al 0.702 0.240 0.389
Al 0.371 0.773 0.164
Al 0.900 0.084 0.182
Al 0.409 0.917 0.328
Al 0.294 0.788 0.720
Al 0.196 0.223 0.377
Al 0.849 0.821 0.116
Al 0.430 0.077 0.170
Al 0.870 0.890 0.321
Te 0.086 0.665 0.084
Te 0.982 0.373 0.445
Te 0.164 0.117 0.837
Te 0.046 0.930 0.688
Te 0.805 0.693 0.869
Te 0.739 0.249 0.630
Te 0.675 0.010 0.432
Te 0.835 0.013 0.014
Te 0.770 0.571 0.622
Te 0.287 0.371 0.970
Te 0.416 0.667 0.318
Te 0.684 0.254 0.223
Te 0.588 0.653 0.078
Te 0.461 0.370 0.445
Te 0.695 0.205 0.826
Te 0.550 0.930 0.687
Te 0.305 0.743 0.878
Te 0.243 0.205 0.623
Te 0.157 0.986 0.419
Te 0.488 0.048 0.006
Te 0.260 0.600 0.597
Te 0.784 0.406 0.958
Te 0.769 0.655 0.339
Te 0.186 0.234 0.208
N 0.050 0.453 0.773
N 0.401 0.934 0.216
N 0.489 0.471 0.770
N 0.876 0.929 0.214
Ta has 5 to 7 Te/N at 1.98–3.05 Å (uncounted ones from 3.13); Al has 4 Te/N at 1.78–2.81 Å; Te–Te contacts of 2.79–2.94 Å.
By those neighbours, the Ta polyhedra share corners, edges and faces with one another and form chains; the Al polyhedra share corners and edges with one another and form chains. All the bonds between cations and anions together form chains.

A calculation below may use another cell or other axes, or relax the structure again.

## Field gradients at the nuclei of Ta3Al5Te12N2, polymorph S1

A nucleus with a spin above 1/2 isn't spherical, so its energy depends on its direction in the gradient of the electric field at its site. That gradient is a traceless tensor, zero at a cubic site, and comes mostly from the atom's own p and d electrons close to the nucleus. It is therefore a sensitive mark of how a site is bonded. Its principal values are ordered so that |Vxx| ≤ |Vyy| ≤ |Vzz|, and it is described by Vzz and the asymmetry η = |Vxx − Vyy|/|Vzz|. The sign of Vzz means little where η is near 1.

VASP finds the tensor from the all-electron density that the PAW method rebuilds inside each atom. The structures are held as they were relaxed in r²SCAN+rVV10, and the dispersion term, which hardly touches the density, is left out here. Each run is made in r²SCAN and again in LAK, a meta-GGA of another design, and the difference is the error bar. Each functional has its own zero of total energy, so the two energies can't be compared. The bar shows how far a value hangs on the functional, and leaves out the error of the structure, vibrations and spin–orbit coupling. Like atoms' values are averaged. A gradient under 0.005×10²¹ V/m² is within the numerical noise, and gets no η or coupling.

The coupling C_Q = eQVzz/h sets the levels of H = h C_Q [3Iz² − I(I + 1) + η(Ix² − Iy²)]/(4I(2I − 1)), whose transitions in no magnetic field are the lines of quadrupole resonance. Nuclear constants, which are inputs: ¹⁴N, spin 1, Q = 20.44 mb; ²⁷Al, spin 5/2, Q = 146.6 mb; ¹⁸¹Ta, spin 7/2, Q = 3170 mb. The usual NMR nuclei of Te have no quadrupole moment, so their gradients split no NMR line.

Polymorph S1, in its structure S2, has the space group P1 and 44 atoms in its cell. Taken as metals: TaTe3, TaTe2.

For reference, Al2Te3, TaTe3, TaTe2 and AlN are relaxed in the same way and put through the same calculation. They made up the lowest mixture of competing phases at 0 K in the learned potential of the structure search. DFT may favour another mixture, so a sample that split could hold other phases, with other spectra.

### Ta3Al5Te12N2, polymorph S1, ordering S2

Within 0.02 Å its space group is P1, and its cell of 44 atoms has these vectors in Å, which fix x, y and z: a₁ = (7.8850, 0.0125, -0.0020); a₂ = (-0.8011, 10.6461, 0.0010); a₃ = (-1.0644, -2.0319, 15.6370). Each atom's number in VASP's tables for this cell (a supercell has its own), its site and its fractional coordinates are:

```
  1 N1    0.04973 0.45317 0.77349
  2 N2    0.40062 0.93395 0.21635
  3 N3    0.48897 0.47110 0.77005
  4 N4    0.87561 0.92878 0.21448
  5 Al1   0.78324 0.78777 0.72408
  6 Al2   0.70153 0.23956 0.38852
  7 Al3   0.37143 0.77304 0.16437
  8 Al4   0.90025 0.08429 0.18234
  9 Al5   0.40949 0.91682 0.32811
 10 Al6   0.29391 0.78830 0.72044
 11 Al7   0.19573 0.22296 0.37699
 12 Al8   0.84863 0.82083 0.11608
 13 Al9   0.43019 0.07707 0.16982
 14 Al10  0.87023 0.89017 0.32099
 15 Te1   0.08594 0.66503 0.08448
 16 Te2   0.98214 0.37277 0.44546
 17 Te3   0.16413 0.11720 0.83708
 18 Te4   0.04566 0.93042 0.68836
 19 Te5   0.80542 0.69317 0.86924
 20 Te6   0.73855 0.24935 0.62986
 21 Te7   0.67508 0.01001 0.43194
 22 Te8   0.83515 0.01334 0.01444
 23 Te9   0.77028 0.57125 0.62221
 24 Te10  0.28660 0.37070 0.96964
 25 Te11  0.41593 0.66731 0.31810
 26 Te12  0.68447 0.25428 0.22342
 27 Te13  0.58786 0.65338 0.07813
 28 Te14  0.46128 0.37022 0.44528
 29 Te15  0.69518 0.20485 0.82573
 30 Te16  0.54978 0.92995 0.68745
 31 Te17  0.30491 0.74266 0.87829
 32 Te18  0.24324 0.20545 0.62313
 33 Te19  0.15730 0.98581 0.41880
 34 Te20  0.48786 0.04808 0.00624
 35 Te21  0.25996 0.60006 0.59696
 36 Te22  0.78371 0.40611 0.95761
 37 Te23  0.76866 0.65500 0.33929
 38 Te24  0.18576 0.23376 0.20833
 39 Ta1   0.76536 0.43791 0.77727
 40 Ta2   0.08975 0.53264 0.89413
 41 Ta3   0.04486 0.40480 0.64692
 42 Ta4   0.26861 0.34884 0.78735
 43 Ta5   0.49332 0.53653 0.89370
 44 Ta6   0.46447 0.41278 0.64504
```

| Site | Atoms in the cell | Neighbours (within 1.2 times either atom's nearest, as they are or scaled by covalent radii, with no atom but hydrogen between; a cation among anions lists only those) |
| --- | --- | --- |
| N1 | 1 | 4 Ta at 1.98–2.24 Å |
| N2 | 1 | 3 Al at 1.78–1.80 Å |
| N3 | 1 | 4 Ta at 1.99–2.23 Å |
| N4 | 1 | 3 Al at 1.78–1.81 Å |
| Al1 | 1 | 4 Te at 2.55–2.64 Å |
| Al2 | 1 | 4 Te at 2.58–2.63 Å |
| Al3 | 1 | 1 N at 1.80 Å; 3 Te at 2.57–2.81 Å |
| Al4 | 1 | 1 N at 1.80 Å; 3 Te at 2.63–2.67 Å |
| Al5 | 1 | 1 N at 1.80 Å; 3 Te at 2.63–2.65 Å |
| Al6 | 1 | 4 Te at 2.55–2.62 Å |
| Al7 | 1 | 4 Te at 2.60–2.70 Å |
| Al8 | 1 | 1 N at 1.81 Å; 3 Te at 2.61–2.76 Å |
| Al9 | 1 | 1 N at 1.78 Å; 3 Te at 2.64–2.70 Å |
| Al10 | 1 | 1 N at 1.78 Å; 3 Te at 2.64–2.71 Å |
| Te1 | 1 | 2 Al at 2.62–2.63 Å; 1 Ta at 3.17 Å |
| Te2 | 1 | 2 Al at 2.58–2.60 Å; 1 Ta at 3.16 Å |
| Te3 | 1 | 1 Ta at 2.77 Å; 2 Te at 2.94–3.25 Å |
| Te4 | 1 | 2 Al at 2.61–2.62 Å; 1 Te at 2.94 Å |
| Te5 | 1 | 1 Al at 2.62 Å; 3 Ta at 2.91–2.95 Å |
| Te6 | 1 | 3 Ta at 2.81–2.88 Å; 1 Te at 3.23 Å |
| Te7 | 1 | 3 Al at 2.62–2.68 Å |
| Te8 | 1 | 2 Al at 2.67–2.76 Å; 1 Te at 2.79 Å |
| Te9 | 1 | 1 Al at 2.64 Å; 3 Ta at 2.91–2.98 Å |
| Te10 | 1 | 3 Ta at 2.73–2.85 Å; 1 Te at 3.25 Å |
| Te11 | 1 | 2 Al at 2.65–2.81 Å; 1 Te at 2.79 Å |
| Te12 | 1 | 3 Al at 2.63–2.67 Å |
| Te13 | 1 | 2 Al at 2.57–2.61 Å; 1 Ta at 3.05 Å |
| Te14 | 1 | 2 Al at 2.58–2.61 Å; 1 Ta at 3.13 Å |
| Te15 | 1 | 1 Ta at 2.72 Å; 1 Te at 2.82 Å; 1 Te at 3.23 Å |
| Te16 | 1 | 2 Al at 2.55 Å |
| Te17 | 1 | 1 Al at 2.60 Å; 2 Ta at 2.76–2.77 Å |
| Te18 | 1 | 3 Ta at 2.69–2.83 Å |
| Te19 | 1 | 3 Al at 2.63–2.71 Å |
| Te20 | 1 | 1 Al at 2.64 Å; 1 Te at 2.79 Å |
| Te21 | 1 | 1 Al at 2.61 Å; 2 Ta at 2.80–2.81 Å |
| Te22 | 1 | 1 Te at 2.82 Å; 3 Ta at 2.91–2.97 Å |
| Te23 | 1 | 1 Al at 2.64 Å; 1 Te at 2.79 Å |
| Te24 | 1 | 3 Al at 2.64–2.70 Å |
| Ta1 | 1 | 2 N at 2.23–2.24 Å; 5 Te at 2.72–2.98 Å |
| Ta2 | 1 | 1 N at 1.98 Å; 5 Te at 2.73–3.17 Å |
| Ta3 | 1 | 1 N at 2.00 Å; 5 Te at 2.74–3.16 Å |
| Ta4 | 1 | 2 N at 2.14–2.15 Å; 3 Te at 2.77–2.85 Å |
| Ta5 | 1 | 1 N at 1.99 Å; 5 Te at 2.76–3.05 Å |
| Ta6 | 1 | 1 N at 1.99 Å; 5 Te at 2.69–3.13 Å |

The main run is in r²SCAN, on a 3×2×2 mesh of k-points. Its settings, its last cycles and its gradients are:

```
ENCUT = 600
LASPH = True
EDIFF = 8.8e-06
ISMEAR = 0
SIGMA = 0.03
METAGGA = R2SCAN
LEFG = True

       N       E                     dE             d eps       ncg     rms          rms(c)
DAV:   9    -0.104494571021E+04    0.59162E-04   -0.36404E-04  3496   0.610E-02    0.150E-01
DAV:  10    -0.104494568568E+04    0.24528E-04   -0.15088E-04  4000   0.396E-02    0.106E-01
DAV:  11    -0.104494568516E+04    0.52161E-06   -0.20301E-05  2560   0.150E-02
   1 F= -.10449457E+04 E0= -.10449457E+04  d E =-.572076E-09

Electric field gradients (V/A^2)
---------------------------------------------------------------------
 ion       V_xx      V_yy      V_zz      V_xy      V_xz      V_yz
---------------------------------------------------------------------
   1      20.420    10.039   -30.459     0.178    -0.906   -10.158
   2     -10.997     5.004     5.993     6.380     0.825     6.125
   3      22.321     9.934   -32.255     1.212     2.394    -9.207
   4     -11.146     8.055     3.091     2.150    -3.262     5.924
   5      -3.346    -2.380     5.726     7.746    -2.426     6.416
   6      -5.366    -0.214     5.580    -1.007     0.850    -0.997
   7       9.476   -24.338    14.862     1.310     0.979   -42.429
   8      16.637   -43.239    26.602    -3.717     0.819    16.241
   9      17.886    23.456   -41.343     1.261     1.107    13.053
  10      -1.622     0.032     1.591    -7.366     2.762     3.352
  11      -4.050     0.457     3.593    -1.265     1.553    -6.091
  12      12.330     3.093   -15.423    -0.531    -2.953   -39.877
  13      26.036   -34.636     8.600    -9.861    10.283    26.772
  14      29.700     7.423   -37.123    -9.333     9.425    25.854
  15      74.774   -82.505     7.730   -80.584    93.693   168.736
  16      80.637   -80.501    -0.136    -9.312   -15.973   162.993
  17    -439.509     6.270   433.238   246.795   231.390   531.807
  18     -77.523    83.543    -6.020    68.019    50.451   238.300
  19      -8.749   114.006  -105.257   -16.722    10.897   -50.004
  20     -30.196  -130.551   160.747   -24.999   -50.506    85.242
  21     -16.106   104.853   -88.746    14.641    17.846    45.160
  22     547.761  -273.412  -274.348  -131.356    70.501     5.572
  23     -14.826   112.799   -97.973    -8.517    -5.801   -36.433
  24     -80.143   -26.384   106.527    15.585     2.723   150.226
  25     584.462  -246.079  -338.383   -89.154   133.753   -19.424
  26       1.567   -76.549    74.982   -16.709    -1.467    43.172
  27      71.598   -59.783   -11.815    80.474   -60.547   188.665
  28      96.592   -72.784   -23.808    39.076     5.477   182.224
  29    -449.546   -59.912   509.458   123.469    73.338   340.258
  30     119.815    93.205  -213.021   -24.096    27.657   -85.916
  31     -17.017   -49.544    66.561    13.532     8.926  -110.985
  32     -29.045  -156.696   185.741   -12.739     1.306    18.426
  33      20.683   160.977  -181.660    43.632   -17.616    15.700
  34     770.309  -599.244  -171.065  -243.799    57.791   -39.417
  35      15.608    55.800   -71.408    15.805   -14.045   121.592
  36    -166.385    57.217   109.168    53.371    26.456   206.441
  37     789.240  -142.222  -647.017   -33.943   202.307   -80.212
  38      34.830  -163.805   128.976    31.013   -35.104    26.866
  39    -148.143   178.503   -30.360   -14.355    -9.260   -67.141
  40     -57.608   112.881   -55.273    35.823   -40.250   -20.610
  41     -57.838   120.406   -62.568    29.166    -1.168   -58.606
  42     124.638    61.926  -186.564  -156.856    28.246   -60.708
  43      -6.326   148.634  -142.308   -35.982    21.554   -36.019
  44      -9.024    87.875   -78.851   -73.124    -4.267   -97.749
```

For an error bar it is repeated in LAK, on a 3×2×2 mesh of k-points. Its settings, its last cycles and its gradients are:

```
ENCUT = 600
LASPH = True
EDIFF = 8.8e-06
ISMEAR = 0
SIGMA = 0.03
METAGGA = LAK
LEFG = True

       N       E                     dE             d eps       ncg     rms          rms(c)
DAV:  10     0.929673909294E+03   -0.72289E-04   -0.85467E-04  3360   0.710E-02    0.145E-01
DAV:  11     0.929673902337E+03   -0.69573E-05   -0.11755E-04  3904   0.651E-02    0.720E-02
DAV:  12     0.929673900951E+03   -0.13860E-05   -0.36475E-05  2896   0.330E-02
   1 F= 0.92967390E+03 E0= 0.92967390E+03  d E =-.929213E-09

Electric field gradients (V/A^2)
---------------------------------------------------------------------
 ion       V_xx      V_yy      V_zz      V_xy      V_xz      V_yz
---------------------------------------------------------------------
   1      20.716     6.656   -27.372    -1.425    -0.517    -8.642
   2     -12.809     6.276     6.533     6.287     0.823     5.363
   3      22.020     7.434   -29.454     2.505     1.965    -8.075
   4     -12.972     8.574     4.398     2.222    -3.232     5.165
   5      -3.686    -2.083     5.769     7.938    -2.459     6.368
   6      -5.416    -0.194     5.610    -1.026     0.856    -0.989
   7       8.448   -23.412    14.964     1.358     1.065   -42.699
   8      15.893   -43.007    27.113    -3.796     0.940    15.865
   9      17.156    23.821   -40.977     1.164     1.204    12.657
  10      -1.369     0.101     1.267    -7.904     2.857     3.480
  11      -4.322     0.691     3.631    -1.321     1.609    -6.122
  12      11.282     3.261   -14.542    -0.601    -3.025   -39.931
  13      25.644   -34.291     8.647    -9.685    10.245    26.198
  14      29.339     7.295   -36.634    -9.399     9.211    25.239
  15      86.846   -86.182    -0.664   -85.014    96.889   169.980
  16      96.547   -88.796    -7.750    -6.752   -18.287   169.083
  17    -442.936    15.444   427.492   255.833   224.177   519.870
  18     -65.947    79.665   -13.718    65.647    45.061   247.369
  19     -16.926   120.387  -103.461   -17.007     9.977   -59.964
  20     -24.176  -141.429   165.605   -24.931   -52.932    95.093
  21     -10.047   117.920  -107.872    15.316    17.494    47.866
  22     531.828  -261.228  -270.600  -131.713    80.488     7.587
  23     -24.970   123.226   -98.256    -8.735    -5.666   -35.439
  24     -74.363   -37.091   111.454    14.196     2.530   156.369
  25     562.654  -240.020  -322.634   -98.343   135.074   -15.725
  26       6.714   -90.480    83.766   -16.341    -1.637    50.109
  27      85.173   -65.798   -19.375    87.017   -65.997   191.894
  28     114.824   -81.798   -33.025    39.314     6.962   191.237
  29    -473.068   -40.492   513.560   136.518    68.701   332.453
  30     142.434    81.569  -224.002   -24.415    27.973   -93.852
  31     -12.430   -52.210    64.640    15.647     9.546  -129.089
  32     -21.338  -167.512   188.850   -10.543     2.071    22.134
  33      26.075   174.263  -200.338    43.694   -17.798    16.330
  34     765.127  -609.484  -155.643  -241.553    45.091   -32.949
  35      16.553    67.079   -83.632    17.852   -15.806   126.351
  36    -165.622    51.594   114.029    50.652    26.083   202.985
  37     774.246  -134.915  -639.331   -22.669   196.602   -72.593
  38      39.310  -175.528   136.218    31.599   -35.142    32.870
  39    -139.419   185.821   -46.402   -16.243    -9.840   -74.989
  40     -74.065   116.550   -42.485    38.344   -41.701   -16.405
  41     -73.951   125.867   -51.916    30.819    -3.511   -56.160
  42     147.261    71.503  -218.764  -169.769    31.504   -69.840
  43     -19.079   154.562  -135.484   -40.572    20.585   -36.705
  44     -23.869    93.095   -69.227   -77.235    -4.522   -96.101
```

At Ta4, atom 42 of the table, the tensor's principal values are -60.55, -200.86 and 261.41 V/Å². As 1 V/Å² is 10²⁰ V/m², Vzz = 26.141×10²¹ V/m², and η = |-6.055 − (-20.086)|/26.141 = 0.54. Its coupling is C_Q = eQVzz/h = 0.02418 × (3170) × (26.141) = 2003.744 MHz.

| Site | Atoms | Vzz (10²¹ V/m²) | η |
| --- | --- | --- | --- |
| N1 | 1 | -3.288 ± 0.342 | 0.24 ± 0.17 |
| N2 | 1 | -1.332 ± 0.140 | 0.91 ± 0.17 |
| N3 | 1 | -3.430 ± 0.304 | 0.31 ± 0.13 |
| N4 | 1 | -1.246 ± 0.154 | 0.93 ± 0.20 |
| Al1 | 1 | -1.274 ± 0.017 | 0.50 ± <0.01 |
| Al2 | 1 | +0.584 ± 0.003 | 0.92 ± 0.01 |
| Al3 | 1 | -5.152 ± 0.043 | 0.63 ± 0.04 |
| Al4 | 1 | -4.706 ± 0.038 | 0.28 ± 0.03 |
| Al5 | 1 | -4.389 ± 0.051 | 0.20 ± 0.02 |
| Al6 | 1 | -0.983 ± 0.047 | 0.37 ± 0.07 |
| Al7 | 1 | +0.863 ± 0.016 | 0.02 ± 0.04 |
| Al8 | 1 | -4.722 ± 0.054 | 0.48 ± 0.04 |
| Al9 | 1 | -4.978 ± 0.077 | 0.24 ± 0.01 |
| Al10 | 1 | -5.091 ± 0.087 | 0.30 ± 0.01 |
| Te1 | 1 | -25.645 ± 0.807 | 0.20 ± 0.03 |
| Te2 | 1 | -20.821 ± 1.404 | 0.29 ± 0.07 |
| Te3 | 1 | +87.585 ± 1.187 | 0.25 ± 0.04 |
| Te4 | 1 | +30.017 ± 0.165 | 0.36 ± 0.09 |
| Te5 | 1 | +12.743 ± 1.032 | 0.83 ± 0.10 |
| Te6 | 1 | +19.731 ± 0.979 | 0.57 ± 0.07 |
| Te7 | 1 | +11.736 ± 1.275 | 0.72 ± 0.11 |
| Te8 | 1 | +57.384 ± 1.334 | 0.06 ± 0.01 |
| Te9 | 1 | +11.933 ± 0.982 | 0.75 ± 0.14 |
| Te10 | 1 | +20.475 ± 0.588 | 0.24 ± 0.07 |
| Te11 | 1 | +61.310 ± 1.841 | 0.17 ± 0.01 |
| Te12 | 1 | -9.069 ± 1.527 | 0.91 ± 0.07 |
| Te13 | 1 | -25.670 ± 1.264 | 0.21 ± 0.08 |
| Te14 | 1 | -23.419 ± 1.771 | 0.30 ± 0.04 |
| Te15 | 1 | +68.096 ± 0.092 | 0.43 ± 0.08 |
| Te16 | 1 | -23.669 ± 1.489 | 0.26 ± 0.03 |
| Te17 | 1 | +13.376 ± 1.415 | 0.78 ± 0.08 |
| Te18 | 1 | +18.673 ± 0.350 | 0.70 ± 0.08 |
| Te19 | 1 | -18.430 ± 1.848 | 0.89 ± 0.05 |
| Te20 | 1 | +81.652 ± 0.759 | 0.58 ± 0.04 |
| Te21 | 1 | -14.753 ± 1.078 | 0.76 ± <0.01 |
| Te22 | 1 | +29.783 ± 0.357 | 0.22 ± <0.01 |
| Te23 | 1 | +81.927 ± 1.707 | 0.67 ± 0.01 |
| Te24 | 1 | -17.196 ± 1.257 | 0.65 ± 0.03 |
| Ta1 | 1 | +19.858 ± 0.982 | 0.51 ± 0.14 |
| Ta2 | 1 | +12.468 ± 0.284 | 0.56 ± 0.09 |
| Ta3 | 1 | +14.159 ± 0.477 | 0.16 ± 0.06 |
| Ta4 | 1 | +26.141 ± 3.109 | 0.54 ± 0.07 |
| Ta5 | 1 | +16.181 ± 0.711 | 0.84 ± 0.16 |
| Ta6 | 1 | +15.854 ± 0.467 | 0.70 ± 0.12 |

| Site | Nucleus | C_Q (MHz) | Lines with no applied or hyperfine field (MHz) |
| --- | --- | --- | --- |
| N1 | ¹⁴N | -1.62 ± 0.17 | 1.12, 1.32 |
| N2 | ¹⁴N | -0.658 ± 0.069 | 0.344, 0.644 |
| N3 | ¹⁴N | -1.70 ± 0.15 | 1.14, 1.40 |
| N4 | ¹⁴N | -0.616 ± 0.076 | 0.319, 0.604 |
| Al1 | ²⁷Al | -4.52 ± 0.06 | 0.84, 1.30 |
| Al2 | ²⁷Al | +2.07 ± 0.01 | 0.52, 0.55 |
| Al3 | ²⁷Al | -18.26 ± 0.15 | 3.73, 5.14 |
| Al4 | ²⁷Al | -16.68 ± 0.14 | 2.71, 4.93 |
| Al5 | ²⁷Al | -15.56 ± 0.18 | 2.43, 4.63 |
| Al6 | ²⁷Al | -3.48 ± 0.17 | 0.59, 1.02 |
| Al7 | ²⁷Al | +3.06 ± 0.06 | 0.46, 0.92 |
| Al8 | ²⁷Al | -16.74 ± 0.19 | 3.07, 4.82 |
| Al9 | ²⁷Al | -17.65 ± 0.27 | 2.81, 5.23 |
| Al10 | ²⁷Al | -18.05 ± 0.31 | 2.96, 5.32 |
| Ta1 | ¹⁸¹Ta | +1522.2 ± 75.3 | 182.6, 200.6, 317.3 |
| Ta2 | ¹⁸¹Ta | +955.6 ± 21.8 | 121.6, 125.1, 198.0 |
| Ta3 | ¹⁸¹Ta | +1085.3 ± 36.6 | 84.4, 153.0, 232.0 |
| Ta4 | ¹⁸¹Ta | +2003.7 ± 238.3 | 247.4, 263.1, 416.5 |
| Ta5 | ¹⁸¹Ta | +1240.3 ± 54.5 | 208.5, 162.2, 245.7 |
| Ta6 | ¹⁸¹Ta | +1215.2 ± 35.8 | 179.4, 157.7, 246.9 |

### Al2Te3, a competing phase

Within 0.02 Å its space group is P21/c, and its cell of 40 atoms has these vectors in Å, which fix x, y and z: a₁ = (7.1516, 0.0000, 0.0532); a₂ = (0.0000, 13.3309, 0.0000); a₃ = (0.0636, 0.0000, 14.1685). Each atom's number in VASP's tables for this cell (a supercell has its own), its site and its fractional coordinates are:

```
  1 Al1   0.91890 0.25383 0.80673
  2 Al1   0.08110 0.75383 0.69327
  3 Al1   0.08110 0.74617 0.19327
  4 Al1   0.91890 0.24617 0.30673
  5 Al2   0.42935 0.09644 0.82252
  6 Al2   0.57065 0.59644 0.67749
  7 Al2   0.57065 0.90356 0.17749
  8 Al2   0.42935 0.40356 0.32251
  9 Al3   0.42066 0.40970 0.80020
 10 Al3   0.57934 0.90970 0.69980
 11 Al3   0.57934 0.59030 0.19980
 12 Al3   0.42066 0.09030 0.30020
 13 Al4   0.06990 0.06920 0.68488
 14 Al4   0.93010 0.56920 0.81512
 15 Al4   0.93010 0.93080 0.31512
 16 Al4   0.06990 0.43080 0.18488
 17 Te1   0.58433 0.26030 0.89260
 18 Te1   0.41567 0.76030 0.60740
 19 Te1   0.41567 0.73970 0.10741
 20 Te1   0.58433 0.23970 0.39260
 21 Te2   0.92930 0.23585 0.62749
 22 Te2   0.07069 0.73585 0.87251
 23 Te2   0.07069 0.76415 0.37251
 24 Te2   0.92930 0.26415 0.12749
 25 Te3   0.42897 0.07840 0.63439
 26 Te3   0.57103 0.57840 0.86561
 27 Te3   0.57103 0.92160 0.36561
 28 Te3   0.42897 0.42160 0.13439
 29 Te4   0.42426 0.43079 0.62087
 30 Te4   0.57574 0.93079 0.87913
 31 Te4   0.57574 0.56921 0.37913
 32 Te4   0.42426 0.06921 0.12087
 33 Te5   0.08839 0.40774 0.88920
 34 Te5   0.91161 0.90774 0.61080
 35 Te5   0.91161 0.59226 0.11080
 36 Te5   0.08839 0.09226 0.38920
 37 Te6   0.07021 0.08559 0.87301
 38 Te6   0.92979 0.58559 0.62699
 39 Te6   0.92979 0.91441 0.12699
 40 Te6   0.07021 0.41441 0.37301
```

| Site | Atoms in the cell | Neighbours (within 1.2 times either atom's nearest, as they are or scaled by covalent radii, with no atom but hydrogen between; a cation among anions lists only those) |
| --- | --- | --- |
| Al1 | 4 | 4 Te at 2.55–2.67 Å |
| Al2 | 4 | 4 Te at 2.58–2.68 Å |
| Al3 | 4 | 4 Te at 2.56–2.68 Å |
| Al4 | 4 | 4 Te at 2.57–2.67 Å |
| Te1 | 4 | 3 Al at 2.65–2.67 Å |
| Te2 | 4 | 2 Al at 2.55–2.57 Å |
| Te3 | 4 | 3 Al at 2.66–2.68 Å |
| Te4 | 4 | 2 Al at 2.56–2.58 Å |
| Te5 | 4 | 3 Al at 2.65–2.68 Å |
| Te6 | 4 | 3 Al at 2.66–2.67 Å |

The main run is in r²SCAN, on a 3×2×2 mesh of k-points. Its settings, its last cycles and its gradients are:

```
ENCUT = 600
LASPH = True
EDIFF = 8e-06
ISMEAR = 0
SIGMA = 0.03
METAGGA = R2SCAN
LEFG = True

       N       E                     dE             d eps       ncg     rms          rms(c)
DAV:  10    -0.739893447200E+03   -0.26335E-04   -0.13848E-04  2536   0.197E-02    0.102E-01
DAV:  11    -0.739893485346E+03   -0.38146E-04   -0.11129E-05  1384   0.931E-03    0.307E-02
DAV:  12    -0.739893485734E+03   -0.38859E-06   -0.13842E-05  1400   0.702E-03
   1 F= -.73989349E+03 E0= -.73989349E+03  d E =-.695396E-17

Electric field gradients (V/A^2)
---------------------------------------------------------------------
 ion       V_xx      V_yy      V_zz      V_xy      V_xz      V_yz
---------------------------------------------------------------------
   1       9.268     8.396   -17.664    -0.034     0.645    -2.327
   2       9.268     8.396   -17.664     0.034     0.645     2.327
   3       9.268     8.396   -17.664    -0.034     0.645    -2.327
   4       9.268     8.396   -17.664     0.034     0.645     2.327
   5       2.555   -10.109     7.554     5.345    -2.992     4.335
   6       2.555   -10.109     7.554    -5.345    -2.992    -4.335
   7       2.555   -10.109     7.554     5.345    -2.992     4.335
   8       2.555   -10.109     7.554    -5.345    -2.992    -4.335
   9      10.212     7.952   -18.164     0.648    -0.971     3.886
  10      10.212     7.952   -18.164    -0.648    -0.971    -3.886
  11      10.212     7.952   -18.164     0.648    -0.971     3.886
  12      10.212     7.952   -18.164    -0.648    -0.971    -3.886
  13       3.777    -9.167     5.390     5.469    -3.000     4.607
  14       3.777    -9.167     5.390    -5.469    -3.000    -4.607
  15       3.777    -9.167     5.390     5.469    -3.000     4.607
  16       3.777    -9.167     5.390    -5.469    -3.000    -4.607
  17      71.893    95.027  -166.920     5.165    14.050   -25.195
  18      71.893    95.027  -166.920    -5.165    14.050    25.195
  19      71.893    95.027  -166.920     5.165    14.050   -25.195
  20      71.893    95.027  -166.920    -5.165    14.050    25.195
  21    -250.340   117.997   132.343  -158.270    -9.866    42.999
  22    -250.340   117.997   132.343   158.270    -9.866   -42.999
  23    -250.340   117.997   132.343  -158.270    -9.866    42.999
  24    -250.340   117.997   132.343   158.270    -9.866   -42.999
  25      43.184   -41.986    -1.198   -65.306    -3.732    33.686
  26      43.184   -41.986    -1.198    65.306    -3.732   -33.686
  27      43.184   -41.986    -1.198   -65.306    -3.732    33.686
  28      43.184   -41.986    -1.198    65.306    -3.732   -33.686
  29    -255.355   115.193   140.161   165.176     3.318   -63.060
  30    -255.355   115.193   140.161  -165.176     3.318    63.060
  31    -255.355   115.193   140.161   165.176     3.318   -63.060
  32    -255.355   115.193   140.161  -165.176     3.318    63.060
  33      68.810    99.436  -168.247    -6.495    -0.276    -0.553
  34      68.810    99.436  -168.247     6.495    -0.276     0.553
  35      68.810    99.436  -168.247    -6.495    -0.276    -0.553
  36      68.810    99.436  -168.247     6.495    -0.276     0.553
  37      43.399   -44.180     0.781   -66.489     0.154    34.739
  38      43.399   -44.180     0.781    66.489     0.154   -34.739
  39      43.399   -44.180     0.781   -66.489     0.154    34.739
  40      43.399   -44.180     0.781    66.489     0.154   -34.739
```

For an error bar it is repeated in LAK, on a 3×2×2 mesh of k-points. Its settings, its last cycles and its gradients are:

```
ENCUT = 600
LASPH = True
EDIFF = 8e-06
ISMEAR = 0
SIGMA = 0.03
METAGGA = LAK
LEFG = True

       N       E                     dE             d eps       ncg     rms          rms(c)
DAV:  12     0.677170788612E+03    0.18531E-03   -0.35052E-04  2456   0.466E-02    0.352E-01
DAV:  13     0.677170755226E+03   -0.33385E-04   -0.18634E-04  2400   0.292E-02    0.408E-01
DAV:  14     0.677170757150E+03    0.19239E-05   -0.97207E-06  1544   0.104E-02
   1 F= 0.67717076E+03 E0= 0.67717076E+03  d E =-.682207E-15

Electric field gradients (V/A^2)
---------------------------------------------------------------------
 ion       V_xx      V_yy      V_zz      V_xy      V_xz      V_yz
---------------------------------------------------------------------
   1       9.274     8.605   -17.879    -0.243     0.570    -2.098
   2       9.274     8.605   -17.879     0.243     0.570     2.098
   3       9.274     8.605   -17.879    -0.243     0.570    -2.098
   4       9.274     8.605   -17.879     0.243     0.570     2.098
   5       2.591   -10.528     7.938     5.211    -2.903     4.548
   6       2.591   -10.528     7.938    -5.211    -2.903    -4.548
   7       2.591   -10.528     7.938     5.211    -2.903     4.548
   8       2.591   -10.528     7.938    -5.211    -2.903    -4.548
   9      10.247     8.060   -18.307     0.907    -1.141     3.741
  10      10.247     8.060   -18.307    -0.907    -1.141    -3.741
  11      10.247     8.060   -18.307     0.907    -1.141     3.741
  12      10.247     8.060   -18.307    -0.907    -1.141    -3.741
  13       3.895    -9.552     5.658     5.325    -2.876     4.805
  14       3.895    -9.552     5.658    -5.325    -2.876    -4.805
  15       3.895    -9.552     5.658     5.325    -2.876     4.805
  16       3.895    -9.552     5.658    -5.325    -2.876    -4.805
  17      80.496   104.028  -184.524     4.026    13.880   -28.089
  18      80.496   104.028  -184.524    -4.026    13.880    28.089
  19      80.496   104.028  -184.524     4.026    13.880   -28.089
  20      80.496   104.028  -184.524    -4.026    13.880    28.089
  21    -267.013   126.268   140.745  -173.560   -10.108    44.933
  22    -267.013   126.268   140.745   173.560   -10.108   -44.933
  23    -267.013   126.268   140.745  -173.560   -10.108    44.933
  24    -267.013   126.268   140.745   173.560   -10.108   -44.933
  25      45.030   -46.738     1.708   -75.792    -1.257    35.758
  26      45.030   -46.738     1.708    75.792    -1.257   -35.758
  27      45.030   -46.738     1.708   -75.792    -1.257    35.758
  28      45.030   -46.738     1.708    75.792    -1.257   -35.758
  29    -270.669   123.780   146.889   180.902     4.646   -66.634
  30    -270.669   123.780   146.889  -180.902     4.646    66.634
  31    -270.669   123.780   146.889   180.902     4.646   -66.634
  32    -270.669   123.780   146.889  -180.902     4.646    66.634
  33      78.278   109.308  -187.586    -6.050    -0.747    -0.567
  34      78.278   109.308  -187.586     6.050    -0.747     0.567
  35      78.278   109.308  -187.586    -6.050    -0.747    -0.567
  36      78.278   109.308  -187.586     6.050    -0.747     0.567
  37      44.445   -50.437     5.992   -76.636     2.982    36.872
  38      44.445   -50.437     5.992    76.636     2.982   -36.872
  39      44.445   -50.437     5.992   -76.636     2.982    36.872
  40      44.445   -50.437     5.992    76.636     2.982   -36.872
```

At Al3, atom 9 of the table, the tensor's principal values are 8.38, 10.38 and -18.77 V/Å². As 1 V/Å² is 10²⁰ V/m², Vzz = -1.877×10²¹ V/m², and η = |0.838 − (1.038)|/1.877 = 0.11. Its coupling is C_Q = eQVzz/h = 0.02418 × (146.6) × (-1.877) = -6.653 MHz.

| Site | Atoms | Vzz (10²¹ V/m²) | η |
| --- | --- | --- | --- |
| Al1 | 4 | -1.789 ± 0.017 | 0.04 ± <0.01 |
| Al2 | 4 | -1.331 ± 0.031 | 0.38 ± 0.02 |
| Al3 | 4 | -1.877 ± 0.011 | 0.11 ± 0.01 |
| Al4 | 4 | -1.276 ± 0.026 | 0.21 ± <0.01 |
| Te1 | 4 | -17.019 ± 1.780 | 0.15 ± 0.01 |
| Te2 | 4 | -30.908 ± 2.366 | 0.32 ± <0.01 |
| Te3 | 4 | -8.668 ± 1.222 | 0.92 ± 0.06 |
| Te4 | 4 | -31.973 ± 2.302 | 0.38 ± <0.01 |
| Te5 | 4 | -16.825 ± 1.934 | 0.20 ± 0.02 |
| Te6 | 4 | -9.048 ± 1.310 | 0.83 ± 0.09 |

| Site | Nucleus | C_Q (MHz) | Lines with no applied or hyperfine field (MHz) |
| --- | --- | --- | --- |
| Al1 | ²⁷Al | -6.34 ± 0.06 | 0.95, 1.90 |
| Al2 | ²⁷Al | -4.72 ± 0.11 | 0.81, 1.38 |
| Al3 | ²⁷Al | -6.65 ± 0.04 | 1.01, 1.99 |
| Al4 | ²⁷Al | -4.52 ± 0.09 | 0.71, 1.35 |

### TaTe3, a competing phase

Within 0.02 Å its space group is P21/m, and its cell of 16 atoms has these vectors in Å, which fix x, y and z: a₁ = (0.0000, -3.7089, 0.0000); a₂ = (-10.7423, 0.0000, 0.0680); a₃ = (3.2217, 0.0000, -11.1471). Each atom's number in VASP's tables for this cell (a supercell has its own), its site and its fractional coordinates are:

```
  1 Te1   0.75000 0.62025 0.59964
  2 Te1   0.25000 0.37975 0.40036
  3 Te2   0.75000 0.24105 0.61565
  4 Te2   0.25000 0.75895 0.38435
  5 Te3   0.25000 0.08064 0.92157
  6 Te3   0.75000 0.91936 0.07843
  7 Te4   0.25000 0.69939 0.86251
  8 Te4   0.75000 0.30061 0.13749
  9 Te5   0.25000 0.57571 0.15114
 10 Te5   0.75000 0.42429 0.84886
 11 Te6   0.25000 0.93092 0.64402
 12 Te6   0.75000 0.06908 0.35598
 13 Ta1   0.75000 0.54746 0.33000
 14 Ta1   0.25000 0.45254 0.67000
 15 Ta2   0.75000 0.87761 0.80852
 16 Ta2   0.25000 0.12239 0.19148
```

| Site | Atoms in the cell | Neighbours (within 1.2 times either atom's nearest, as they are or scaled by covalent radii, with no atom but hydrogen between; a cation among anions lists only those) |
| --- | --- | --- |
| Te1 | 2 | 4 Ta at 2.86–3.12 Å |
| Te2 | 2 | 2 Te at 2.86–3.06 Å; 2 Ta at 2.86 Å |
| Te3 | 2 | 3 Ta at 2.88–3.04 Å; 5 Te at 3.17–3.46 Å |
| Te4 | 2 | 3 Ta at 2.86–2.94 Å; 2 Te at 3.46 Å |
| Te5 | 2 | 1 Te at 2.86 Å; 2 Ta at 2.86 Å |
| Te6 | 2 | 2 Ta at 2.83 Å; 2 Te at 3.06–3.17 Å |
| Ta1 | 2 | 8 Te at 2.86–3.00 Å |
| Ta2 | 2 | 8 Te at 2.83–3.12 Å |

The main run is in r²SCAN, on a 11×4×4 mesh of k-points. Its settings, its last cycles and its gradients are:

```
ENCUT = 600
LASPH = True
EDIFF = 3.2e-06
ISMEAR = 0
SIGMA = 0.1
METAGGA = R2SCAN
LEFG = True

       N       E                     dE             d eps       ncg     rms          rms(c)
DAV:   7    -0.514608508016E+03    0.13685E-03   -0.69483E-04 12443   0.698E-02    0.821E-02
DAV:   8    -0.514608521813E+03   -0.13796E-04   -0.80779E-05 10432   0.267E-02    0.358E-02
DAV:   9    -0.514608523147E+03   -0.13343E-05   -0.12742E-05 10144   0.110E-02
   1 F= -.51460852E+03 E0= -.51460134E+03  d E =-.143596E-01

Electric field gradients (V/A^2)
---------------------------------------------------------------------
 ion       V_xx      V_yy      V_zz      V_xy      V_xz      V_yz
---------------------------------------------------------------------
   1     -66.277   -12.273    78.550    -0.000    37.373    -0.000
   2     -66.277   -12.273    78.550    -0.000    37.373    -0.000
   3    -238.218  -214.506   452.725    -0.000   202.922    -0.000
   4    -238.218  -214.506   452.725     0.000   202.922    -0.000
   5    -116.907     1.283   115.625     0.000    69.362    -0.000
   6    -116.907     1.283   115.625    -0.000    69.362     0.000
   7      59.649    98.066  -157.715    -0.000   113.101     0.000
   8      59.649    98.066  -157.715    -0.000   113.101     0.000
   9     -63.038   -27.616    90.654    -0.000    99.656    -0.000
  10     -63.038   -27.616    90.654    -0.000    99.656    -0.000
  11    -117.260   -42.707   159.967     0.000    83.497    -0.000
  12    -117.260   -42.707   159.967    -0.000    83.497    -0.000
  13     -45.305    44.596     0.708     0.000    12.668     0.000
  14     -45.305    44.596     0.708     0.000    12.668     0.000
  15      -1.199    -1.026     2.225     0.000    46.540    -0.000
  16      -1.199    -1.026     2.225    -0.000    46.540     0.000
```

For an error bar it is repeated in LAK, on a 11×4×4 mesh of k-points. Its settings, its last cycles and its gradients are:

```
ENCUT = 600
LASPH = True
EDIFF = 3.2e-06
ISMEAR = 0
SIGMA = 0.1
METAGGA = LAK
LEFG = True

       N       E                     dE             d eps       ncg     rms          rms(c)
DAV:   8     0.548084107253E+03   -0.87351E-05   -0.50441E-05 10904   0.270E-02    0.580E-02
DAV:   9     0.548084101363E+03   -0.58907E-05   -0.16245E-05 10392   0.172E-02    0.423E-02
DAV:  10     0.548084099581E+03   -0.17817E-05   -0.30934E-06  5976   0.824E-03
   1 F= 0.54808410E+03 E0= 0.54809100E+03  d E =-.138044E-01

Electric field gradients (V/A^2)
---------------------------------------------------------------------
 ion       V_xx      V_yy      V_zz      V_xy      V_xz      V_yz
---------------------------------------------------------------------
   1     -63.326    -2.100    65.426    -0.000    30.195    -0.000
   2     -63.326    -2.100    65.426    -0.000    30.195    -0.000
   3    -238.430  -200.796   439.225    -0.000   203.117    -0.000
   4    -238.430  -200.796   439.225     0.000   203.117    -0.000
   5    -122.977     9.083   113.895     0.000    80.346    -0.000
   6    -122.977     9.083   113.895    -0.000    80.346     0.000
   7      67.627   105.709  -173.336    -0.000   116.341     0.000
   8      67.627   105.709  -173.336     0.000   116.341     0.000
   9     -69.355   -15.935    85.290    -0.000    99.121    -0.000
  10     -69.355   -15.935    85.290    -0.000    99.121    -0.000
  11    -131.333   -33.404   164.737     0.000    80.709    -0.000
  12    -131.333   -33.404   164.737    -0.000    80.709    -0.000
  13     -51.610    52.934    -1.324     0.000    12.033     0.000
  14     -51.610    52.934    -1.324     0.000    12.033     0.000
  15      -2.066     2.217    -0.151    -0.000    51.100    -0.000
  16      -2.066     2.217    -0.151    -0.000    51.100    -0.000
```

At Ta1, atom 13 of the table, the tensor's principal values are 3.97, 44.60 and -48.56 V/Å². As 1 V/Å² is 10²⁰ V/m², Vzz = -4.856×10²¹ V/m², and η = |0.397 − (4.460)|/4.856 = 0.84. Its coupling is C_Q = eQVzz/h = 0.02418 × (3170) × (-4.856) = -372.230 MHz.

| Site | Atoms | Vzz (10²¹ V/m²) | η |
| --- | --- | --- | --- |
| Te1 | 2 | +8.763 ± 1.547 | 0.72 ± 0.22 |
| Te2 | 2 | +50.791 ± 1.247 | 0.16 ± 0.03 |
| Te3 | 2 | -13.603 ± 1.163 | 0.98 ± 0.10 |
| Te4 | 2 | -20.589 ± 1.445 | 0.05 ± 0.01 |
| Te5 | 2 | +13.965 ± 0.597 | 0.60 ± 0.16 |
| Te6 | 2 | +18.317 ± 0.214 | 0.53 ± 0.11 |
| Ta1 | 2 | -4.856 ± 0.578 | 0.84 ± 0.11 |
| Ta2 | 2 | +4.708 ± 0.513 | 0.96 ± 0.04 |

| Site | Nucleus | C_Q (MHz) | Lines with no applied or hyperfine field (MHz) |
| --- | --- | --- | --- |
| Ta1 | ¹⁸¹Ta | -372.2 ± 44.3 | 62.4, 48.7, 73.8 |
| Ta2 | ¹⁸¹Ta | +360.9 ± 39.3 | 66.8, 48.1, 69.7 |

### TaTe2, a competing phase

Within 0.02 Å its space group is C2/m, and its cell of 27 atoms has these vectors in Å, which fix x, y and z: a₁ = (7.5369, -5.4768, -0.0455); a₂ = (7.5369, 5.4768, -0.0455); a₃ = (-3.3632, 0.0000, 8.8171). Each atom's number in VASP's tables for this cell (a supercell has its own), its site and its fractional coordinates are:

```
  1 Te1   0.62729 0.95981 0.37854
  2 Te1   0.04019 0.37271 0.62146
  3 Te1   0.37271 0.04019 0.62146
  4 Te1   0.95981 0.62729 0.37854
  5 Te2   0.70264 0.70264 0.62340
  6 Te2   0.29736 0.29736 0.37660
  7 Te3   0.68665 0.00912 0.98899
  8 Te3   0.99088 0.31335 0.01101
  9 Te3   0.31335 0.99088 0.01101
 10 Te4   0.00819 0.00819 0.30965
 11 Te4   0.99181 0.99180 0.69035
 12 Te5   0.68018 0.33864 0.30745
 13 Te5   0.66136 0.31982 0.69255
 14 Te5   0.31982 0.66136 0.69255
 15 Te5   0.33864 0.68018 0.30745
 16 Te6   0.36633 0.36633 0.98944
 17 Te6   0.63367 0.63367 0.01056
 18 Te3   0.00912 0.68665 0.98899
 19 Ta1   0.69709 0.02004 0.71114
 20 Ta1   0.97996 0.30291 0.28887
 21 Ta1   0.30291 0.97996 0.28887
 22 Ta1   0.02004 0.69709 0.71113
 23 Ta2   0.63889 0.63889 0.29172
 24 Ta2   0.36111 0.36111 0.70828
 25 Ta3   0.30337 0.69663 0.00000
 26 Ta3   0.69663 0.30337 0.00000
 27 Ta4   0.00000 0.00000 0.00000
```

| Site | Atoms in the cell | Neighbours (within 1.2 times either atom's nearest, as they are or scaled by covalent radii, with no atom but hydrogen between; a cation among anions lists only those) |
| --- | --- | --- |
| Te1 | 4 | 3 Ta at 2.84–2.93 Å |
| Te2 | 2 | 3 Ta at 2.82–2.92 Å |
| Te3 | 4 | 3 Ta at 2.68–2.87 Å |
| Te4 | 2 | 3 Ta at 2.74–2.88 Å |
| Te5 | 4 | 3 Ta at 2.75–2.87 Å |
| Te6 | 2 | 3 Ta at 2.63–2.93 Å |
| Ta1 | 4 | 6 Te at 2.68–2.93 Å |
| Ta2 | 2 | 6 Te at 2.63–2.92 Å |
| Ta3 | 2 | 6 Te at 2.74–2.93 Å |
| Ta4 | 1 | 6 Te at 2.87–2.88 Å |

The main run is in r²SCAN, on a 5×5×5 mesh of k-points. Its settings, its last cycles and its gradients are:

```
ENCUT = 600
LASPH = True
EDIFF = 5.4e-06
ISMEAR = 0
SIGMA = 0.1
METAGGA = R2SCAN
LEFG = True

       N       E                     dE             d eps       ncg     rms          rms(c)
DAV:   8    -0.928556154657E+03    0.12102E-03   -0.12448E-03 14200   0.822E-02    0.105E-01
DAV:   9    -0.928556144291E+03    0.10366E-04   -0.18948E-04 13408   0.377E-02    0.535E-02
DAV:  10    -0.928556142470E+03    0.18211E-05   -0.38360E-05 11536   0.149E-02
   1 F= -.92855614E+03 E0= -.92853775E+03  d E =-.367812E-01

Electric field gradients (V/A^2)
---------------------------------------------------------------------
 ion       V_xx      V_yy      V_zz      V_xy      V_xz      V_yz
---------------------------------------------------------------------
   1     -52.871   105.270   -52.398    -1.022     3.819    16.699
   2     -52.871   105.270   -52.398     1.022     3.819   -16.699
   3     -52.871   105.270   -52.398    -1.022     3.819    16.699
   4     -52.871   105.270   -52.398     1.022     3.819   -16.699
   5     -54.836    77.161   -22.325    -0.000   -21.318     0.000
   6     -54.836    77.161   -22.325    -0.000   -21.318     0.000
   7       2.452   113.420  -115.872  -104.197    68.563   -30.012
   8       2.452   113.420  -115.872   104.197    68.563    30.012
   9       2.452   113.420  -115.872  -104.197    68.563   -30.012
  10    -120.905    -8.483   129.388    -0.000     5.942     0.000
  11    -120.905    -8.483   129.388    -0.000     5.942    -0.000
  12    -116.584     0.184   116.400    -6.462    16.503    -0.103
  13    -116.584     0.184   116.400     6.462    16.503     0.103
  14    -116.584     0.184   116.400    -6.462    16.503    -0.103
  15    -116.584     0.184   116.400     6.462    16.503     0.103
  16      26.727   116.762  -143.489    -0.000   109.159    -0.000
  17      26.727   116.762  -143.489    -0.000   109.159    -0.000
  18       2.452   113.420  -115.872   104.197    68.563    30.012
  19     -82.927   116.716   -33.789   -19.408    24.760   -18.669
  20     -82.927   116.716   -33.789    19.408    24.760    18.669
  21     -82.927   116.716   -33.789   -19.408    24.760   -18.669
  22     -82.927   116.716   -33.789    19.408    24.760    18.669
  23     -88.993   114.557   -25.564     0.000    79.390    -0.000
  24     -88.993   114.557   -25.564     0.000    79.390    -0.000
  25     -46.616    63.033   -16.416    -0.000    12.662     0.000
  26     -46.616    63.033   -16.416     0.000    12.662    -0.000
  27     -13.287    -2.293    15.580     0.000    -5.108     0.000
```

For an error bar it is repeated in LAK, on a 5×5×5 mesh of k-points. Its settings, its last cycles and its gradients are:

```
ENCUT = 600
LASPH = True
EDIFF = 5.4e-06
ISMEAR = 0
SIGMA = 0.1
METAGGA = LAK
LEFG = True

       N       E                     dE             d eps       ncg     rms          rms(c)
DAV:   9     0.954013584451E+03    0.20051E-04   -0.18424E-04 12936   0.432E-02    0.156E-01
DAV:  10     0.954013568067E+03   -0.16384E-04   -0.93174E-05 13768   0.295E-02    0.355E-01
DAV:  11     0.954013567692E+03   -0.37595E-06   -0.10643E-05  8288   0.949E-03
   1 F= 0.95401357E+03 E0= 0.95403233E+03  d E =-.375155E-01

Electric field gradients (V/A^2)
---------------------------------------------------------------------
 ion       V_xx      V_yy      V_zz      V_xy      V_xz      V_yz
---------------------------------------------------------------------
   1     -60.809   116.718   -55.908     0.602    19.393    16.295
   2     -60.809   116.718   -55.908    -0.602    19.393   -16.295
   3     -60.809   116.718   -55.908     0.602    19.393    16.295
   4     -60.809   116.718   -55.908    -0.602    19.393   -16.295
   5     -61.984    85.545   -23.561     0.000    -6.436    -0.000
   6     -61.984    85.545   -23.561     0.000    -6.436    -0.000
   7       0.330   119.318  -119.647  -108.463    75.227   -29.614
   8       0.330   119.318  -119.647   108.463    75.227    29.614
   9       0.330   119.318  -119.647  -108.463    75.227   -29.614
  10    -130.001    -6.207   136.208    -0.000     5.388     0.000
  11    -130.001    -6.207   136.208     0.000     5.388     0.000
  12    -125.562     3.080   122.482    -6.689    15.876    -0.643
  13    -125.562     3.080   122.482     6.689    15.876     0.643
  14    -125.562     3.080   122.482    -6.689    15.876    -0.643
  15    -125.562     3.080   122.482     6.689    15.876     0.643
  16      22.136   123.561  -145.697    -0.000   112.811     0.000
  17      22.136   123.561  -145.697    -0.000   112.811    -0.000
  18       0.330   119.318  -119.647   108.463    75.227    29.614
  19     -90.452   128.355   -37.903   -19.856    23.955   -18.780
  20     -90.452   128.355   -37.903    19.856    23.955    18.780
  21     -90.452   128.355   -37.903   -19.856    23.955   -18.780
  22     -90.452   128.355   -37.903    19.856    23.955    18.780
  23    -100.608   125.968   -25.360    -0.000    83.694     0.000
  24    -100.608   125.968   -25.360    -0.000    83.694     0.000
  25     -47.743    66.158   -18.416     0.000    13.878     0.000
  26     -47.743    66.158   -18.416     0.000    13.878     0.000
  27     -12.771    -2.823    15.594     0.000    -6.381     0.000
```

At Ta2, atom 23 of the table, the tensor's principal values are 28.21, 114.56 and -142.77 V/Å². As 1 V/Å² is 10²⁰ V/m², Vzz = -14.277×10²¹ V/m², and η = |2.821 − (11.456)|/14.277 = 0.60. Its coupling is C_Q = eQVzz/h = 0.02418 × (3170) × (-14.277) = -1094.326 MHz.

| Site | Atoms | Vzz (10²¹ V/m²) | η |
| --- | --- | --- | --- |
| Te1 | 4 | +10.702 ± 1.125 | 0.07 ± 0.25 |
| Te2 | 2 | +7.716 ± 0.838 | 0.69 ± 0.22 |
| Te3 | 4 | +18.853 ± 0.826 | 0.58 ± 0.03 |
| Te4 | 2 | +12.953 ± 0.679 | 0.87 ± 0.04 |
| Te5 | 4 | -11.810 ± 0.881 | 0.99 ± 0.04 |
| Te6 | 2 | -19.680 ± 0.558 | 0.19 ± 0.03 |
| Ta1 | 4 | +12.146 ± 1.126 | 0.54 ± 0.03 |
| Ta2 | 2 | -14.277 ± 1.198 | 0.60 ± 0.02 |
| Ta3 | 2 | +6.303 ± 0.313 | 0.63 ± 0.01 |
| Ta4 | 1 | +1.646 ± 0.051 | 0.72 ± 0.05 |

| Site | Nucleus | C_Q (MHz) | Lines with no applied or hyperfine field (MHz) |
| --- | --- | --- | --- |
| Ta1 | ¹⁸¹Ta | +931.0 ± 86.3 | 116.0, 122.1, 193.3 |
| Ta2 | ¹⁸¹Ta | -1094.3 ± 91.8 | 146.1, 142.7, 225.5 |
| Ta3 | ¹⁸¹Ta | +483.1 ± 24.0 | 65.9, 62.9, 99.3 |
| Ta4 | ¹⁸¹Ta | +126.1 ± 3.9 | 19.0, 16.4, 25.5 |

### AlN, a competing phase

Within 0.02 Å its space group is P63mc, and its cell of 4 atoms has these vectors in Å, which fix x, y and z: a₁ = (3.1020, 0.0000, 0.0000); a₂ = (-1.5510, 2.6864, 0.0000); a₃ = (0.0000, 0.0000, 4.9678). Each atom's number in VASP's tables for this cell (a supercell has its own), its site and its fractional coordinates are:

```
  1 N1    0.66667 0.33333 0.88091
  2 N1    0.33333 0.66667 0.38091
  3 Al1   0.66667 0.33333 0.49909
  4 Al1   0.33333 0.66667 0.99909
```

| Site | Atoms in the cell | Neighbours (within 1.2 times either atom's nearest, as they are or scaled by covalent radii, with no atom but hydrogen between; a cation among anions lists only those) |
| --- | --- | --- |
| N1 | 2 | 4 Al at 1.88–1.90 Å |
| Al1 | 2 | 4 N at 1.88–1.90 Å |

The main run is in r²SCAN, on a 9×9×5 mesh of k-points. Its settings, its last cycles and its gradients are:

```
ENCUT = 600
LASPH = True
EDIFF = 8e-07
ISMEAR = 0
SIGMA = 0.03
METAGGA = R2SCAN
LEFG = True

       N       E                     dE             d eps       ncg     rms          rms(c)
DAV:   7    -0.384401771312E+02    0.36478E-05   -0.82456E-08  1184   0.209E-03    0.138E-03
DAV:   8    -0.384401779318E+02   -0.80055E-06   -0.40762E-09  1168   0.849E-04    0.854E-05
DAV:   9    -0.384401780683E+02   -0.13657E-06   -0.10126E-09   880   0.374E-04
   1 F= -.38440178E+02 E0= -.38440178E+02  d E =-.263402E-11

Electric field gradients (V/A^2)
---------------------------------------------------------------------
 ion       V_xx      V_yy      V_zz      V_xy      V_xz      V_yz
---------------------------------------------------------------------
   1       0.016     0.016    -0.032     0.000     0.000     0.000
   2       0.016     0.016    -0.032     0.000     0.000     0.000
   3      -2.582    -2.582     5.164     0.000    -0.000    -0.000
   4      -2.582    -2.582     5.164    -0.000    -0.000    -0.000
```

For an error bar it is repeated in LAK, on a 9×9×5 mesh of k-points. Its settings, its last cycles and its gradients are:

```
ENCUT = 600
LASPH = True
EDIFF = 8e-07
ISMEAR = 0
SIGMA = 0.03
METAGGA = LAK
LEFG = True

       N       E                     dE             d eps       ncg     rms          rms(c)
DAV:   6    -0.286574527555E+02   -0.34060E-04   -0.34552E-05  1968   0.542E-02    0.680E-03
DAV:   7    -0.286574561383E+02   -0.33827E-05   -0.76480E-06  1456   0.270E-02    0.151E-03
DAV:   8    -0.286574568085E+02   -0.67026E-06   -0.41384E-07  1728   0.618E-03
   1 F= -.28657457E+02 E0= -.28657457E+02  d E =-.289145E-25

Electric field gradients (V/A^2)
---------------------------------------------------------------------
 ion       V_xx      V_yy      V_zz      V_xy      V_xz      V_yz
---------------------------------------------------------------------
   1       0.113     0.113    -0.226     0.000     0.000     0.000
   2       0.113     0.113    -0.226     0.000     0.000     0.000
   3      -2.598    -2.598     5.196     0.000    -0.000    -0.000
   4      -2.598    -2.598     5.196    -0.000    -0.000    -0.000
```

At Al1, atom 3 of the table, the tensor's principal values are -2.58, -2.58 and 5.16 V/Å². As 1 V/Å² is 10²⁰ V/m², Vzz = 0.516×10²¹ V/m², and η = |-0.258 − (-0.258)|/0.516 = 0.00. Its coupling is C_Q = eQVzz/h = 0.02418 × (146.6) × (0.516) = 1.831 MHz.

| Site | Atoms | Vzz (10²¹ V/m²) | η |
| --- | --- | --- | --- |
| N1 | 2 | -0.003 ± 0.019 | none |
| Al1 | 2 | +0.516 ± 0.003 | 0.00 ± <0.01 |

| Site | Nucleus | C_Q (MHz) | Lines with no applied or hyperfine field (MHz) |
| --- | --- | --- | --- |
| Al1 | ²⁷Al | +1.83 ± 0.01 | 0.27, 0.55 |

### Mössbauer parameters from our DFT code

A Mössbauer spectrum senses three things at a nucleus. The electrons' density there moves the centre of the lines, which is the isomer shift. An electric field gradient splits them through the nucleus's quadrupole moment, and a magnetic field splits them through its magnetic moment.

The VASP runs don't give the electrons' total density at a nucleus, so a second plane-wave program, our DFT code, was given the same cell and atomic positions for S2, Al2Te3, TaTe3 and TaTe2. It was set to use r²SCAN and HSE06, a cutoff of 500 eV, Gaussian smearing and no spin–orbit coupling, with the atoms held still. Its PAW datasets are its own defaults, not VASP's. It was given no Hubbard U. HSE06 wasn't run for TaTe3 and TaTe2, as this study leaves it out for a phase that is taken as a metal and has more than 12 atoms in its cell.

Our DFT code returns values at every nucleus. Those at Te, which this study treats as a Mössbauer element, are listed below, rounded and with the atoms numbered as in VASP's tables. The column 'density' is the electrons' density at the nucleus in e/Å³. The last six columns are the Cartesian components of the electric field gradient in 10²¹ V/m².

```
S2, r²SCAN, 3×2×1 k-points, smearing of 0.03 eV
warnings on these values: gradients_without_spin_orbit
atom site       density       xx       yy       zz       xy       xz       yz
  15 Te1    1467801.896    8.478   -8.973    0.495   -8.504   10.031   18.174
  16 Te2    1467811.187    9.154   -8.537   -0.618   -0.910   -1.548   17.501
  17 Te3    1467846.559  -46.302    1.238   45.065   25.722   23.814   54.397
  18 Te4    1467823.286   -7.258    8.662   -1.404    7.137    5.271   24.338
  19 Te5    1467810.847   -1.258   11.875  -10.617   -1.694    1.285   -5.425
  20 Te6    1467825.150   -2.849  -14.081   16.930   -2.454   -5.204    9.316
  21 Te7    1467812.391   -1.805   11.167   -9.362    1.567    2.025    4.999
  22 Te8    1467829.366   56.272  -28.892  -27.381  -13.725    7.729    0.187
  23 Te9    1467811.560   -1.599   12.036  -10.437   -0.912   -0.677   -3.388
  24 Te10   1467823.701   -8.649   -2.766   11.414    1.536    0.279   15.070
  25 Te11   1467829.316   60.101  -24.816  -35.285   -9.497   13.654   -2.568
  26 Te12   1467812.274    0.039   -7.960    7.921   -1.845   -0.168    4.819
  27 Te13   1467802.323    7.980   -6.535   -1.445    8.362   -6.720   20.553
  28 Te14   1467809.060   10.786   -7.885   -2.901    3.903    0.497   19.518
  29 Te15   1467858.273  -47.410   -5.143   52.553   12.932    7.664   34.832
  30 Te16   1467816.552   13.523    9.765  -23.288   -2.413    2.889   -9.379
  31 Te17   1467812.743   -2.392   -4.593    6.984    1.399    0.778  -12.292
  32 Te18   1467825.295   -3.377  -15.875   19.252   -1.215    0.092    2.275
  33 Te19   1467810.385    2.531   16.923  -19.453    4.541   -2.002    2.002
  34 Te20   1467837.168   79.864  -62.962  -16.901  -25.200    5.557   -4.293
  35 Te21   1467812.083    0.998    6.773   -7.771    1.567   -1.448   12.883
  36 Te22   1467835.086  -17.312    5.687   11.626    5.542    2.856   21.365
  37 Te23   1467832.891   81.659  -14.073  -67.586   -3.132   20.842   -8.493
  38 Te24   1467810.865    3.810  -17.321   13.512    3.380   -3.640    2.944

S2, HSE06, 3×2×1 k-points, smearing of 0.03 eV
warnings on these values: gradients_without_spin_orbit
atom site       density       xx       yy       zz       xy       xz       yz
  15 Te1    1466397.424    9.517  -10.335    0.818   -9.086   10.280   19.436
  16 Te2    1466407.321   10.103   -9.648   -0.455   -1.085   -1.411   18.519
  17 Te3    1466443.942  -50.943    0.917   50.026   27.202   26.014   59.297
  18 Te4    1466419.469   -7.406    9.211   -1.805    7.608    5.333   26.024
  19 Te5    1466406.463   -0.891   11.707  -10.816   -1.706    1.277   -5.284
  20 Te6    1466420.992   -2.576  -15.971   18.547   -2.650   -5.357   11.004
  21 Te7    1466408.720   -1.712   11.886  -10.174    1.704    2.160    5.330
  22 Te8    1466425.298   57.705  -29.566  -28.139  -14.519    8.131    0.396
  23 Te9    1466407.331   -1.191   11.722  -10.530   -0.911   -0.756   -3.530
  24 Te10   1466420.117   -7.453   -4.126   11.580    1.066    0.201   16.821
  25 Te11   1466425.605   61.408  -25.125  -36.283   -9.810   14.103   -2.484
  26 Te12   1466408.823    0.333   -8.902    8.569   -2.014   -0.332    5.339
  27 Te13   1466398.217    8.512   -7.654   -0.858    8.906   -6.740   21.144
  28 Te14   1466405.142   11.503   -8.734   -2.769    4.069    0.381   20.299
  29 Te15   1466456.811  -52.784   -6.215   58.999   13.756    8.213   38.024
  30 Te16   1466412.934   15.403   10.371  -25.774   -2.674    2.831  -10.510
  31 Te17   1466409.163   -1.043   -5.595    6.638    1.648    0.961  -13.140
  32 Te18   1466421.888   -2.785  -18.610   21.394   -1.208    0.142    0.621
  33 Te19   1466406.509    2.962   17.666  -20.628    4.453   -2.118    2.075
  34 Te20   1466433.671   83.623  -66.538  -17.086  -26.292    5.710   -4.738
  35 Te21   1466408.282    2.350    6.592   -8.942    1.759   -1.638   13.596
  36 Te22   1466431.327  -17.633    5.824   11.809    5.834    2.840   21.888
  37 Te23   1466429.882   84.735  -13.888  -70.847   -3.157   21.980   -9.204
  38 Te24   1466407.133    4.439  -18.611   14.172    3.604   -3.570    3.180
```

```
Al2Te3, r²SCAN, 3×2×2 k-points, smearing of 0.03 eV
warnings on these values: gradients_without_spin_orbit
atom site       density       xx       yy       zz       xy       xz       yz
  17 Te1    1467812.260    7.681   10.241  -17.923    0.550    1.426   -2.604
  18 Te1    1467812.260    7.681   10.241  -17.923   -0.550    1.426    2.604
  19 Te1    1467812.260    7.681   10.241  -17.923    0.550    1.426   -2.604
  20 Te1    1467812.260    7.681   10.241  -17.923   -0.550    1.426    2.604
  21 Te2    1467816.926  -26.973   12.305   14.669  -17.064   -0.843    4.204
  22 Te2    1467816.926  -26.973   12.305   14.669   17.064   -0.843   -4.204
  23 Te2    1467816.926  -26.973   12.305   14.669  -17.064   -0.843    4.204
  24 Te2    1467816.926  -26.973   12.305   14.669   17.064   -0.843   -4.204
  25 Te3    1467819.220    4.632   -4.791    0.159   -7.265   -0.526    3.209
  26 Te3    1467819.220    4.632   -4.791    0.159    7.265   -0.526   -3.209
  27 Te3    1467819.220    4.632   -4.791    0.159   -7.265   -0.526    3.209
  28 Te3    1467819.220    4.632   -4.791    0.159    7.265   -0.526   -3.209
  29 Te4    1467816.810  -27.457   12.001   15.456   17.791    0.562   -6.287
  30 Te4    1467816.810  -27.457   12.001   15.456  -17.791    0.562    6.287
  31 Te4    1467816.810  -27.457   12.001   15.456   17.791    0.562   -6.287
  32 Te4    1467816.810  -27.457   12.001   15.456  -17.791    0.562    6.287
  33 Te5    1467809.497    7.337   10.662  -18.000   -0.668   -0.042   -0.034
  34 Te5    1467809.497    7.337   10.662  -18.000    0.668   -0.042    0.034
  35 Te5    1467809.497    7.337   10.662  -18.000   -0.668   -0.042   -0.034
  36 Te5    1467809.497    7.337   10.662  -18.000    0.668   -0.042    0.034
  37 Te6    1467821.202    4.683   -4.990    0.307   -7.372   -0.123    3.278
  38 Te6    1467821.202    4.683   -4.990    0.307    7.372   -0.123   -3.278
  39 Te6    1467821.202    4.683   -4.990    0.307   -7.372   -0.123    3.278
  40 Te6    1467821.202    4.683   -4.990    0.307    7.372   -0.123   -3.278

Al2Te3, HSE06, 3×2×2 k-points, smearing of 0.03 eV
warnings on these values: gradients_without_spin_orbit
atom site       density       xx       yy       zz       xy       xz       yz
  17 Te1    1466408.526    8.241   10.776  -19.016    0.496    1.508   -2.689
  18 Te1    1466408.526    8.241   10.776  -19.016   -0.496    1.508    2.689
  19 Te1    1466408.526    8.241   10.776  -19.016    0.496    1.508   -2.689
  20 Te1    1466408.526    8.241   10.776  -19.016   -0.496    1.508    2.689
  21 Te2    1466413.931  -28.214   12.875   15.339  -18.253   -1.076    4.954
  22 Te2    1466413.931  -28.214   12.875   15.339   18.253   -1.076   -4.954
  23 Te2    1466413.931  -28.214   12.875   15.339  -18.253   -1.076    4.954
  24 Te2    1466413.931  -28.214   12.875   15.339   18.253   -1.076   -4.954
  25 Te3    1466415.953    4.890   -4.705   -0.185   -7.502   -0.274    3.733
  26 Te3    1466415.953    4.890   -4.705   -0.185    7.502   -0.274   -3.733
  27 Te3    1466415.953    4.890   -4.705   -0.185   -7.502   -0.274    3.733
  28 Te3    1466415.953    4.890   -4.705   -0.185    7.502   -0.274   -3.733
  29 Te4    1466413.736  -28.747   12.563   16.184   19.022    0.329   -7.037
  30 Te4    1466413.736  -28.747   12.563   16.184  -19.022    0.329    7.037
  31 Te4    1466413.736  -28.747   12.563   16.184   19.022    0.329   -7.037
  32 Te4    1466413.736  -28.747   12.563   16.184  -19.022    0.329    7.037
  33 Te5    1466405.648    7.807   11.118  -18.925   -0.638   -0.096   -0.092
  34 Te5    1466405.648    7.807   11.118  -18.925    0.638   -0.096    0.092
  35 Te5    1466405.648    7.807   11.118  -18.925   -0.638   -0.096   -0.092
  36 Te5    1466405.648    7.807   11.118  -18.925    0.638   -0.096    0.092
  37 Te6    1466417.977    4.940   -4.923   -0.017   -7.596    0.121    3.877
  38 Te6    1466417.977    4.940   -4.923   -0.017    7.596    0.121   -3.877
  39 Te6    1466417.977    4.940   -4.923   -0.017   -7.596    0.121    3.877
  40 Te6    1466417.977    4.940   -4.923   -0.017    7.596    0.121   -3.877
```

```
TaTe3, r²SCAN, 8×3×3 k-points, smearing of 0.1 eV
warnings on these values: gradients_without_spin_orbit
atom site       density       xx       yy       zz       xy       xz       yz
   1 Te1    1467819.774   -6.965   -0.763    7.728    0.000    3.414    0.000
   2 Te1    1467819.774   -6.965   -0.763    7.728    0.000    3.414    0.000
   3 Te2    1467857.418  -24.436  -22.261   46.697    0.000   21.608    0.000
   4 Te2    1467857.418  -24.436  -22.261   46.697    0.000   21.608    0.000
   5 Te3    1467837.616  -12.221    0.624   11.597    0.000    8.093    0.000
   6 Te3    1467837.616  -12.221    0.624   11.597    0.000    8.093    0.000
   7 Te4    1467828.091    6.232   10.964  -17.196    0.000   11.951    0.000
   8 Te4    1467828.091    6.232   10.964  -17.196    0.000   11.951    0.000
   9 Te5    1467841.015   -7.821   -2.406   10.227    0.000   10.042    0.000
  10 Te5    1467841.015   -7.821   -2.406   10.227    0.000   10.042    0.000
  11 Te6    1467830.846  -12.948   -3.966   16.914    0.000    8.013    0.000
  12 Te6    1467830.846  -12.948   -3.966   16.914    0.000    8.013    0.000
```

```
TaTe2, r²SCAN, 4×4×4 k-points, smearing of 0.1 eV
warnings on these values: gradients_without_spin_orbit
atom site       density       xx       yy       zz       xy       xz       yz
   1 Te1    1467822.153   -5.616   10.920   -5.305   -0.102    1.052    1.663
   2 Te1    1467822.153   -5.616   10.920   -5.305    0.102    1.052   -1.663
   3 Te1    1467822.153   -5.616   10.920   -5.305   -0.102    1.052    1.663
   4 Te1    1467822.153   -5.616   10.920   -5.305    0.102    1.052   -1.663
   5 Te2    1467822.401   -5.686    8.023   -2.338    0.000   -1.399    0.000
   6 Te2    1467822.401   -5.686    8.023   -2.338    0.000   -1.399    0.000
   7 Te3    1467826.160    0.635   11.359  -11.994  -10.632    6.719   -3.101
   8 Te3    1467826.160    0.635   11.359  -11.994   10.632    6.719    3.101
   9 Te3    1467826.160    0.635   11.359  -11.994  -10.632    6.719   -3.101
  10 Te4    1467827.236  -12.254   -0.753   13.007    0.000    0.273    0.000
  11 Te4    1467827.236  -12.254   -0.753   13.007    0.000    0.273    0.000
  12 Te5    1467825.654  -11.882    0.114   11.768   -0.634    1.346    0.073
  13 Te5    1467825.654  -11.882    0.114   11.768    0.634    1.346   -0.073
  14 Te5    1467825.654  -11.882    0.114   11.768   -0.634    1.346    0.073
  15 Te5    1467825.654  -11.882    0.114   11.768    0.634    1.346   -0.073
  16 Te6    1467824.899    2.633   11.840  -14.473    0.000   10.769    0.000
  17 Te6    1467824.899    2.633   11.840  -14.473    0.000   10.769    0.000
  18 Te3    1467826.160    0.635   11.359  -11.994   10.632    6.719    3.101
```

The warning gradients_without_spin_orbit means that spin–orbit coupling, which was left out, can change the field gradients at and near heavy atoms.

Where a site has several atoms, its value is their mean. Where r²SCAN gives a and HSE06 gives b, the result is (a + b)/2 ± |a − b|/2. That ± shows how much the choice of functional matters. It leaves out any error that both runs share, such as from the structure or from the atoms' vibrations. A value that rests on one functional names it and has no ±, which doesn't make it more certain.

The isomer shift between two sites of one isotope is δ = α Δρ, where Δρ is the difference between the electrons' densities at their nuclei. The factor α depends on how the nucleus's size changes when it is excited, and can have either sign. These runs don't give α, so no shift is stated in mm/s, and whether a spectrometer would resolve two sites is left open. The ratios between one element's differences in density are still those between its differences in isomer shift. A measured line also moves with the atoms' vibrations (the second-order Doppler shift), which isn't included.

Nearly all of the density at a nucleus comes from the innermost shells, which bonding hardly changes, and its total depends on the functional. So a difference is only taken within one functional, from a calculated site that serves as the element's zero. The zero for Te is Te1 of Al2Te3. There r²SCAN's total minus HSE06's is 1467812.260 − 1466408.526 = +1403.734 e/Å³.

| Phase | Site | Atoms | r²SCAN | HSE06 | Density difference Δρ (e/Å³) |
| --- | --- | --- | --- | --- | --- |
| S2 | Te1 | 1 | 1467801.896 − 1467812.260 = -10.364 | 1466397.424 − 1466408.526 = -11.102 | -10.73 ± 0.37 |
| S2 | Te2 | 1 | 1467811.187 − 1467812.260 = -1.073 | 1466407.321 − 1466408.526 = -1.205 | -1.14 ± 0.07 |
| S2 | Te3 | 1 | 1467846.559 − 1467812.260 = +34.299 | 1466443.942 − 1466408.526 = +35.416 | +34.86 ± 0.56 |
| S2 | Te4 | 1 | 1467823.286 − 1467812.260 = +11.026 | 1466419.469 − 1466408.526 = +10.943 | +10.98 ± 0.04 |
| S2 | Te5 | 1 | 1467810.847 − 1467812.260 = -1.413 | 1466406.463 − 1466408.526 = -2.063 | -1.74 ± 0.33 |
| S2 | Te6 | 1 | 1467825.150 − 1467812.260 = +12.890 | 1466420.992 − 1466408.526 = +12.466 | +12.68 ± 0.21 |
| S2 | Te7 | 1 | 1467812.391 − 1467812.260 = +0.131 | 1466408.720 − 1466408.526 = +0.194 | +0.16 ± 0.03 |
| S2 | Te8 | 1 | 1467829.366 − 1467812.260 = +17.106 | 1466425.298 − 1466408.526 = +16.772 | +16.94 ± 0.17 |
| S2 | Te9 | 1 | 1467811.560 − 1467812.260 = -0.700 | 1466407.331 − 1466408.526 = -1.195 | -0.95 ± 0.25 |
| S2 | Te10 | 1 | 1467823.701 − 1467812.260 = +11.441 | 1466420.117 − 1466408.526 = +11.591 | +11.52 ± 0.07 |
| S2 | Te11 | 1 | 1467829.316 − 1467812.260 = +17.056 | 1466425.605 − 1466408.526 = +17.079 | +17.07 ± 0.01 |
| S2 | Te12 | 1 | 1467812.274 − 1467812.260 = +0.014 | 1466408.823 − 1466408.526 = +0.297 | +0.16 ± 0.14 |
| S2 | Te13 | 1 | 1467802.323 − 1467812.260 = -9.937 | 1466398.217 − 1466408.526 = -10.309 | -10.12 ± 0.19 |
| S2 | Te14 | 1 | 1467809.060 − 1467812.260 = -3.200 | 1466405.142 − 1466408.526 = -3.384 | -3.29 ± 0.09 |
| S2 | Te15 | 1 | 1467858.273 − 1467812.260 = +46.013 | 1466456.811 − 1466408.526 = +48.285 | +47.15 ± 1.14 |
| S2 | Te16 | 1 | 1467816.552 − 1467812.260 = +4.292 | 1466412.934 − 1466408.526 = +4.408 | +4.35 ± 0.06 |
| S2 | Te17 | 1 | 1467812.743 − 1467812.260 = +0.483 | 1466409.163 − 1466408.526 = +0.637 | +0.56 ± 0.08 |
| S2 | Te18 | 1 | 1467825.295 − 1467812.260 = +13.035 | 1466421.888 − 1466408.526 = +13.362 | +13.20 ± 0.16 |
| S2 | Te19 | 1 | 1467810.385 − 1467812.260 = -1.875 | 1466406.509 − 1466408.526 = -2.017 | -1.95 ± 0.07 |
| S2 | Te20 | 1 | 1467837.168 − 1467812.260 = +24.908 | 1466433.671 − 1466408.526 = +25.145 | +25.03 ± 0.12 |
| S2 | Te21 | 1 | 1467812.083 − 1467812.260 = -0.177 | 1466408.282 − 1466408.526 = -0.244 | -0.21 ± 0.03 |
| S2 | Te22 | 1 | 1467835.086 − 1467812.260 = +22.826 | 1466431.327 − 1466408.526 = +22.801 | +22.81 ± 0.01 |
| S2 | Te23 | 1 | 1467832.891 − 1467812.260 = +20.631 | 1466429.882 − 1466408.526 = +21.356 | +20.99 ± 0.36 |
| S2 | Te24 | 1 | 1467810.865 − 1467812.260 = -1.395 | 1466407.133 − 1466408.526 = -1.393 | -1.39 ± <0.01 |
| Al2Te3 | Te1 | 4 | 1467812.260 − 1467812.260 = +0.000 | 1466408.526 − 1466408.526 = +0.000 | 0 (by definition) |
| Al2Te3 | Te2 | 4 | 1467816.926 − 1467812.260 = +4.666 | 1466413.931 − 1466408.526 = +5.405 | +5.04 ± 0.37 |
| Al2Te3 | Te3 | 4 | 1467819.220 − 1467812.260 = +6.960 | 1466415.953 − 1466408.526 = +7.427 | +7.19 ± 0.23 |
| Al2Te3 | Te4 | 4 | 1467816.810 − 1467812.260 = +4.550 | 1466413.736 − 1466408.526 = +5.210 | +4.88 ± 0.33 |
| Al2Te3 | Te5 | 4 | 1467809.497 − 1467812.260 = -2.763 | 1466405.648 − 1466408.526 = -2.878 | -2.82 ± 0.06 |
| Al2Te3 | Te6 | 4 | 1467821.202 − 1467812.260 = +8.942 | 1466417.977 − 1466408.526 = +9.451 | +9.20 ± 0.25 |
| TaTe3 | Te1 | 2 | 1467819.774 − 1467812.260 = +7.514 | none | +7.51 (r²SCAN) |
| TaTe3 | Te2 | 2 | 1467857.418 − 1467812.260 = +45.158 | none | +45.16 (r²SCAN) |
| TaTe3 | Te3 | 2 | 1467837.616 − 1467812.260 = +25.356 | none | +25.36 (r²SCAN) |
| TaTe3 | Te4 | 2 | 1467828.091 − 1467812.260 = +15.831 | none | +15.83 (r²SCAN) |
| TaTe3 | Te5 | 2 | 1467841.015 − 1467812.260 = +28.755 | none | +28.75 (r²SCAN) |
| TaTe3 | Te6 | 2 | 1467830.846 − 1467812.260 = +18.586 | none | +18.59 (r²SCAN) |
| TaTe2 | Te1 | 4 | 1467822.153 − 1467812.260 = +9.893 | none | +9.89 (r²SCAN) |
| TaTe2 | Te2 | 2 | 1467822.401 − 1467812.260 = +10.141 | none | +10.14 (r²SCAN) |
| TaTe2 | Te3 | 4 | 1467826.160 − 1467812.260 = +13.900 | none | +13.90 (r²SCAN) |
| TaTe2 | Te4 | 2 | 1467827.236 − 1467812.260 = +14.976 | none | +14.98 (r²SCAN) |
| TaTe2 | Te5 | 4 | 1467825.654 − 1467812.260 = +13.394 | none | +13.39 (r²SCAN) |
| TaTe2 | Te6 | 2 | 1467824.899 − 1467812.260 = +12.639 | none | +12.64 (r²SCAN) |

Among the sites of Te in S2, Te1 and Te15 lie farthest apart in density, and so in isomer shift. Their difference is 1467801.896 − 1467858.273 = -56.377 e/Å³ in r²SCAN and 1466397.424 − 1466456.811 = -59.387 e/Å³ in HSE06, or -57.88 ± 1.50 e/Å³. Between S2 and a competing phase, the two sites of Te in the table that an isomer shift would separate least are Te12 of S2 and Te1 of Al2Te3. Their difference is 1467812.274 − 1467812.260 = +0.014 e/Å³ in r²SCAN and 1466408.823 − 1466408.526 = +0.297 e/Å³ in HSE06, or +0.16 ± 0.14 e/Å³.

The field gradient sets the quadrupole splitting, and our DFT code's is a second program's value to set beside VASP's. Each atom's tensor above is diagonalised by itself, and the site's eigenvalues are named so that |Vzz| ≥ |Vyy| ≥ |Vxx|. The asymmetry is η = (Vxx − Vyy)/Vzz. The eigenvalues are in 10²¹ V/m².

| Phase | Site | Functional | Vxx | Vyy | Vzz | η |
| --- | --- | --- | --- | --- | --- | --- |
| S2 | Te1 | r²SCAN | +11.129 | +16.496 | -27.625 | (11.129 − 16.496)/(-27.625) = 0.194 |
| S2 | Te1 | HSE06 | +12.129 | +17.487 | -29.616 | (12.129 − 17.487)/(-29.616) = 0.181 |
| S2 | Te2 | r²SCAN | +8.506 | +14.016 | -22.523 | (8.506 − 14.016)/(-22.523) = 0.245 |
| S2 | Te2 | HSE06 | +9.416 | +14.716 | -24.132 | (9.416 − 14.716)/(-24.132) = 0.220 |
| S2 | Te3 | r²SCAN | -32.796 | -57.555 | +90.353 | (-32.796 − (-57.555))/90.353 = 0.274 |
| S2 | Te3 | HSE06 | -36.103 | -62.599 | +98.702 | (-36.103 − (-62.599))/98.702 = 0.268 |
| S2 | Te4 | r²SCAN | -9.321 | -21.238 | +30.559 | (-9.321 − (-21.238))/30.559 = 0.390 |
| S2 | Te4 | HSE06 | -9.531 | -22.928 | +32.459 | (-9.531 − (-22.928))/32.459 = 0.413 |
| S2 | Te5 | r²SCAN | -1.442 | -11.930 | +13.372 | (-1.442 − (-11.930))/13.372 = 0.784 |
| S2 | Te5 | HSE06 | -1.091 | -12.064 | +13.154 | (-1.091 − (-12.064))/13.154 = 0.834 |
| S2 | Te6 | r²SCAN | -4.133 | -16.737 | +20.870 | (-4.133 − (-16.737))/20.870 = 0.604 |
| S2 | Te6 | HSE06 | -3.857 | -19.249 | +23.106 | (-3.857 − (-19.249))/23.106 = 0.666 |
| S2 | Te7 | r²SCAN | -1.783 | -10.812 | +12.595 | (-1.783 − (-10.812))/12.595 = 0.717 |
| S2 | Te7 | HSE06 | -1.714 | -11.698 | +13.412 | (-1.714 − (-11.698))/13.412 = 0.744 |
| S2 | Te8 | r²SCAN | -27.512 | -31.587 | +59.098 | (-27.512 − (-31.587))/59.098 = 0.069 |
| S2 | Te8 | HSE06 | -28.108 | -32.663 | +60.771 | (-28.108 − (-32.663))/60.771 = 0.075 |
| S2 | Te9 | r²SCAN | -1.576 | -11.005 | +12.581 | (-1.576 − (-11.005))/12.581 = 0.749 |
| S2 | Te9 | HSE06 | -1.158 | -11.156 | +12.314 | (-1.158 − (-11.156))/12.314 = 0.812 |
| S2 | Te10 | r²SCAN | -8.356 | -12.661 | +21.016 | (-8.356 − (-12.661))/21.016 = 0.205 |
| S2 | Te10 | HSE06 | -7.388 | -14.921 | +22.309 | (-7.388 − (-14.921))/22.309 = 0.338 |
| S2 | Te11 | r²SCAN | -25.771 | -37.331 | +63.101 | (-25.771 − (-37.331))/63.101 = 0.183 |
| S2 | Te11 | HSE06 | -26.158 | -38.374 | +64.532 | (-26.158 − (-38.374))/64.532 = 0.189 |
| S2 | Te12 | r²SCAN | +0.303 | +9.316 | -9.619 | (0.303 − 9.316)/(-9.619) = 0.937 |
| S2 | Te12 | HSE06 | +0.566 | +10.149 | -10.715 | (0.566 − 10.149)/(-10.715) = 0.894 |
| S2 | Te13 | r²SCAN | +11.139 | +16.762 | -27.901 | (11.139 − 16.762)/(-27.901) = 0.202 |
| S2 | Te13 | HSE06 | +11.756 | +17.231 | -28.988 | (11.756 − 17.231)/(-28.988) = 0.189 |
| S2 | Te14 | r²SCAN | +9.251 | +16.007 | -25.258 | (9.251 − 16.007)/(-25.258) = 0.267 |
| S2 | Te14 | HSE06 | +9.928 | +16.553 | -26.480 | (9.928 − 16.553)/(-26.480) = 0.250 |
| S2 | Te15 | r²SCAN | -19.148 | -51.107 | +70.256 | (-19.148 − (-51.107))/70.256 = 0.455 |
| S2 | Te15 | HSE06 | -21.232 | -56.594 | +77.826 | (-21.232 − (-56.594))/77.826 = 0.454 |
| S2 | Te16 | r²SCAN | +9.798 | +16.087 | -25.885 | (9.798 − 16.087)/(-25.885) = 0.243 |
| S2 | Te16 | HSE06 | +10.844 | +17.859 | -28.703 | (10.844 − 17.859)/(-28.703) = 0.244 |
| S2 | Te17 | r²SCAN | -2.143 | -12.640 | +14.783 | (-2.143 − (-12.640))/14.783 = 0.710 |
| S2 | Te17 | HSE06 | -0.768 | -14.248 | +15.016 | (-0.768 − (-14.248))/15.016 = 0.898 |
| S2 | Te18 | r²SCAN | -3.261 | -16.138 | +19.399 | (-3.261 − (-16.138))/19.399 = 0.664 |
| S2 | Te18 | HSE06 | -2.694 | -18.712 | +21.404 | (-2.694 − (-18.712))/21.404 = 0.748 |
| S2 | Te19 | r²SCAN | +1.510 | +18.286 | -19.795 | (1.510 − 18.286)/(-19.795) = 0.847 |
| S2 | Te19 | HSE06 | +2.015 | +18.962 | -20.977 | (2.015 − 18.962)/(-20.977) = 0.808 |
| S2 | Te20 | r²SCAN | -17.065 | -67.493 | +84.559 | (-17.065 − (-67.493))/84.559 = 0.596 |
| S2 | Te20 | HSE06 | -17.221 | -71.264 | +88.485 | (-17.221 − (-71.264))/88.485 = 0.611 |
| S2 | Te21 | r²SCAN | +1.220 | +14.324 | -15.545 | (1.220 − 14.324)/(-15.545) = 0.843 |
| S2 | Te21 | HSE06 | +2.581 | +14.524 | -17.105 | (2.581 − 14.524)/(-17.105) = 0.698 |
| S2 | Te22 | r²SCAN | -12.039 | -18.885 | +30.924 | (-12.039 − (-18.885))/30.924 = 0.221 |
| S2 | Te22 | HSE06 | -12.246 | -19.389 | +31.635 | (-12.246 − (-19.389))/31.635 = 0.226 |
| S2 | Te23 | r²SCAN | -13.145 | -71.555 | +84.699 | (-13.145 − (-71.555))/84.699 = 0.690 |
| S2 | Te23 | HSE06 | -12.844 | -75.126 | +87.971 | (-12.844 − (-75.126))/87.971 = 0.708 |
| S2 | Te24 | r²SCAN | +3.412 | +14.822 | -18.233 | (3.412 − 14.822)/(-18.233) = 0.626 |
| S2 | Te24 | HSE06 | +4.116 | +15.452 | -19.568 | (4.116 − 15.452)/(-19.568) = 0.579 |
| Al2Te3 | Te1 | r²SCAN | +7.702 | +10.542 | -18.245 | (7.702 − 10.542)/(-18.245) = 0.156 |
| Al2Te3 | Te1 | HSE06 | +8.281 | +11.064 | -19.343 | (8.281 − 11.064)/(-19.343) = 0.144 |
| Al2Te3 | Te2 | r²SCAN | +11.998 | +21.363 | -33.360 | (11.998 − 21.363)/(-33.360) = 0.281 |
| Al2Te3 | Te2 | HSE06 | +12.095 | +23.068 | -35.163 | (12.095 − 23.068)/(-35.163) = 0.312 |
| Al2Te3 | Te3 | r²SCAN | +0.395 | +9.046 | -9.442 | (0.395 − 9.046)/(-9.442) = 0.916 |
| Al2Te3 | Te3 | HSE06 | +0.405 | +9.452 | -9.857 | (0.405 − 9.452)/(-9.857) = 0.918 |
| Al2Te3 | Te4 | r²SCAN | +11.341 | +23.109 | -34.451 | (11.341 − 23.109)/(-34.451) = 0.342 |
| Al2Te3 | Te4 | HSE06 | +11.485 | +24.845 | -36.330 | (11.485 − 24.845)/(-36.330) = 0.368 |
| Al2Te3 | Te5 | r²SCAN | +7.208 | +10.791 | -18.000 | (7.208 − 10.791)/(-18.000) = 0.199 |
| Al2Te3 | Te5 | HSE06 | +7.689 | +11.237 | -18.926 | (7.689 − 11.237)/(-18.926) = 0.187 |
| Al2Te3 | Te6 | r²SCAN | +0.775 | +9.000 | -9.775 | (0.775 − 9.000)/(-9.775) = 0.841 |
| Al2Te3 | Te6 | HSE06 | +0.829 | +9.411 | -10.241 | (0.829 − 9.411)/(-10.241) = 0.838 |
| TaTe3 | Te1 | r²SCAN | -0.763 | -7.720 | +8.483 | (-0.763 − (-7.720))/8.483 = 0.820 |
| TaTe3 | Te2 | r²SCAN | -22.261 | -30.485 | +52.746 | (-22.261 − (-30.485))/52.746 = 0.156 |
| TaTe3 | Te3 | r²SCAN | +0.624 | +14.087 | -14.711 | (0.624 − 14.087)/(-14.711) = 0.915 |
| TaTe3 | Te4 | r²SCAN | +10.964 | +11.253 | -22.217 | (10.964 − 11.253)/(-22.217) = 0.013 |
| TaTe3 | Te5 | r²SCAN | -2.406 | -12.298 | +14.704 | (-2.406 − (-12.298))/14.704 = 0.673 |
| TaTe3 | Te6 | r²SCAN | -3.966 | -14.962 | +18.928 | (-3.966 − (-14.962))/18.928 = 0.581 |
| TaTe2 | Te1 | r²SCAN | -4.486 | -6.604 | +11.089 | (-4.486 − (-6.604))/11.089 = 0.191 |
| TaTe2 | Te2 | r²SCAN | -1.830 | -6.194 | +8.023 | (-1.830 − (-6.194))/8.023 = 0.544 |
| TaTe2 | Te3 | r²SCAN | -4.156 | -14.995 | +19.151 | (-4.156 − (-14.995))/19.151 = 0.566 |
| TaTe2 | Te4 | r²SCAN | -0.753 | -12.257 | +13.010 | (-0.753 − (-12.257))/13.010 = 0.884 |
| TaTe2 | Te5 | r²SCAN | +0.147 | +11.844 | -11.992 | (0.147 − 11.844)/(-11.992) = 0.975 |
| TaTe2 | Te6 | r²SCAN | +7.832 | +11.840 | -19.672 | (7.832 − 11.840)/(-19.672) = 0.204 |

Taken together, the runs give these gradients.

| Phase | Site | Atoms | Vzz (10²¹ V/m²) | η |
| --- | --- | --- | --- | --- |
| S2 | Te1 | 1 | -28.62 ± 1.00 | 0.19 ± 0.01 |
| S2 | Te2 | 1 | -23.33 ± 0.80 | 0.23 ± 0.01 |
| S2 | Te3 | 1 | +94.53 ± 4.17 | 0.27 ± <0.01 |
| S2 | Te4 | 1 | +31.51 ± 0.95 | 0.40 ± 0.01 |
| S2 | Te5 | 1 | +13.26 ± 0.11 | 0.81 ± 0.02 |
| S2 | Te6 | 1 | +21.99 ± 1.12 | 0.64 ± 0.03 |
| S2 | Te7 | 1 | +13.00 ± 0.41 | 0.73 ± 0.01 |
| S2 | Te8 | 1 | +59.93 ± 0.84 | 0.07 ± <0.01 |
| S2 | Te9 | 1 | +12.45 ± 0.13 | 0.78 ± 0.03 |
| S2 | Te10 | 1 | +21.66 ± 0.65 | 0.27 ± 0.07 |
| S2 | Te11 | 1 | +63.82 ± 0.72 | 0.19 ± <0.01 |
| S2 | Te12 | 1 | -10.17 ± 0.55 | 0.92 ± 0.02 |
| S2 | Te13 | 1 | -28.44 ± 0.54 | 0.20 ± 0.01 |
| S2 | Te14 | 1 | -25.87 ± 0.61 | 0.26 ± 0.01 |
| S2 | Te15 | 1 | +74.04 ± 3.78 | 0.45 ± <0.01 |
| S2 | Te16 | 1 | -27.29 ± 1.41 | 0.24 ± <0.01 |
| S2 | Te17 | 1 | +14.90 ± 0.12 | 0.80 ± 0.09 |
| S2 | Te18 | 1 | +20.40 ± 1.00 | 0.71 ± 0.04 |
| S2 | Te19 | 1 | -20.39 ± 0.59 | 0.83 ± 0.02 |
| S2 | Te20 | 1 | +86.52 ± 1.96 | 0.60 ± 0.01 |
| S2 | Te21 | 1 | -16.32 ± 0.78 | 0.77 ± 0.07 |
| S2 | Te22 | 1 | +31.28 ± 0.36 | 0.22 ± <0.01 |
| S2 | Te23 | 1 | +86.34 ± 1.64 | 0.70 ± 0.01 |
| S2 | Te24 | 1 | -18.90 ± 0.67 | 0.60 ± 0.02 |
| Al2Te3 | Te1 | 4 | -18.79 ± 0.55 | 0.15 ± 0.01 |
| Al2Te3 | Te2 | 4 | -34.26 ± 0.90 | 0.30 ± 0.02 |
| Al2Te3 | Te3 | 4 | -9.65 ± 0.21 | 0.92 ± <0.01 |
| Al2Te3 | Te4 | 4 | -35.39 ± 0.94 | 0.35 ± 0.01 |
| Al2Te3 | Te5 | 4 | -18.46 ± 0.46 | 0.19 ± 0.01 |
| Al2Te3 | Te6 | 4 | -10.01 ± 0.23 | 0.84 ± <0.01 |
| TaTe3 | Te1 | 2 | +8.48 (r²SCAN) | 0.82 (r²SCAN) |
| TaTe3 | Te2 | 2 | +52.75 (r²SCAN) | 0.16 (r²SCAN) |
| TaTe3 | Te3 | 2 | -14.71 (r²SCAN) | 0.92 (r²SCAN) |
| TaTe3 | Te4 | 2 | -22.22 (r²SCAN) | 0.01 (r²SCAN) |
| TaTe3 | Te5 | 2 | +14.70 (r²SCAN) | 0.67 (r²SCAN) |
| TaTe3 | Te6 | 2 | +18.93 (r²SCAN) | 0.58 (r²SCAN) |
| TaTe2 | Te1 | 4 | +11.09 (r²SCAN) | 0.19 (r²SCAN) |
| TaTe2 | Te2 | 2 | +8.02 (r²SCAN) | 0.54 (r²SCAN) |
| TaTe2 | Te3 | 4 | +19.15 (r²SCAN) | 0.57 (r²SCAN) |
| TaTe2 | Te4 | 2 | +13.01 (r²SCAN) | 0.88 (r²SCAN) |
| TaTe2 | Te5 | 4 | -11.99 (r²SCAN) | 0.97 (r²SCAN) |
| TaTe2 | Te6 | 2 | -19.67 (r²SCAN) | 0.20 (r²SCAN) |

The DFT code runs printed above had no spin, so they give no magnetic field at a nucleus.

### Pictures

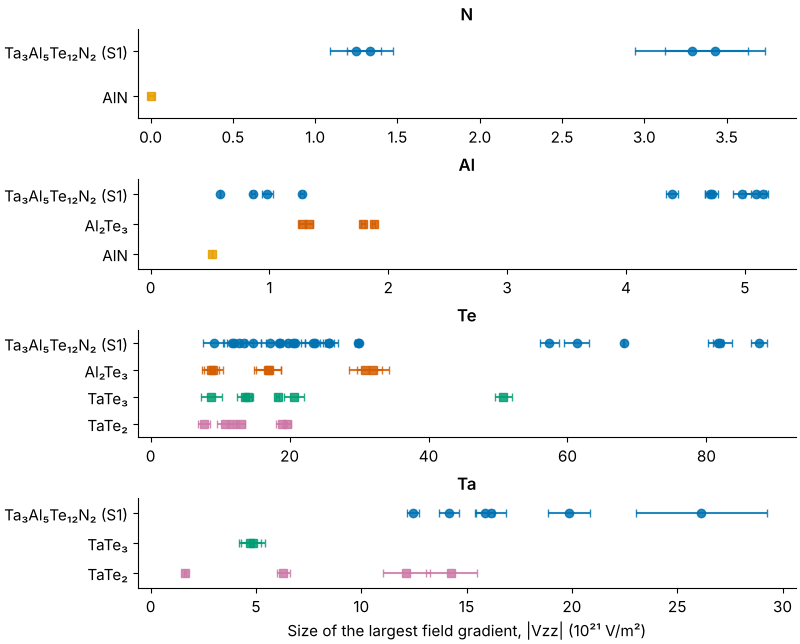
The size of the largest principal field gradient, |Vzz|, at each site of Ta3Al5Te12N2 (S1), as circles, and of its competing phases, as squares, in VASP's r²SCAN. A bar is the change to LAK. Each element has its own scale.

Each is the whole time from the start to the converged result. Like runs can differ several times over from one machine to another.

```
Our DFT code, r²SCAN, densities at the nuclei, Ta3Al5Te12N2 (S2), 44 atoms, 500 eV, 3×2×1 k-points: 0.50 min on 16 virtual CPU cores (Intel(R) Xeon(R) Processor)
Our DFT code, HSE06, densities at the nuclei, Ta3Al5Te12N2 (S2), 44 atoms, 500 eV, 3×2×1 k-points: 10.2 min on 16 virtual CPU cores (Intel(R) Xeon(R) Processor)
Our DFT code, r²SCAN, densities at the nuclei, Al2Te3, 40 atoms, 500 eV, 3×2×2 k-points: 0.33 min on 16 virtual CPU cores (Intel(R) Xeon(R) Processor)
Our DFT code, HSE06, densities at the nuclei, Al2Te3, 40 atoms, 500 eV, 3×2×2 k-points: 9.3 min on 16 virtual CPU cores (Intel(R) Xeon(R) Processor)
Our DFT code, r²SCAN, densities at the nuclei, TaTe3, 16 atoms, 500 eV, 8×3×3 k-points: 0.20 min on 16 virtual CPU cores (Intel(R) Xeon(R) Processor)
Our DFT code, r²SCAN, densities at the nuclei, TaTe2, 27 atoms, 500 eV, 4×4×4 k-points: 0.63 min on 16 virtual CPU cores (Intel(R) Xeon(R) Processor @ 2.70GHz)
```

Further known sources of error: the mesh of k-points or wave vectors; the PAW files or their frozen cores.

## Core-level photoemission of Ta3Al5Te12N2, polymorph S1

A core electron's binding energy is the cost of taking it out, and has two parts. The first is the depth of its level in the ground state, which follows the electrostatic potential at the atom. The second is the energy that the other electrons gain as they screen the hole. The second's change between crystals can outweigh the first's, so both are calculated. What the hole adds to the depth is E(hole) − E(ground) + the level in that supercell + the images' correction, or in a metal less the Fermi level in place of that correction. Softer PAW files move the zero of all levels, so a supercell's level differs from that in the crystal's own cell.

The depths come from the crystal's own cell, in r²SCAN at a cutoff of 500 eV, on the structure that r²SCAN+rVV10 relaxed. They are repeated in LAK, a meta-GGA of another design, for an error bar. A level includes exchange and correlation, and feels the potential over its own shell, so its shifts differ from shell to shell, and from those of the electrostatic potential at the core. The holes are made one at a time in supercells, in the same functional at 450 eV with the atoms held, and with softer PAW files for the atoms that only screen. They are made on sites that are picked to differ in depth and in neighbours, and each other site takes the screening of the one that is most like it in both.

Every energy with a hole holds a constant of that atom's PAW file, so the sums below aren't binding energies, and only their differences between crystals or sites have meaning. Each crystal's energies are counted from its own valence top, or from its Fermi level if it has no gap. A spectrometer counts from the Fermi level, whose place in a gap depends on the sample, so a measurement would shift all of one insulator's lines together, and their spacings are the safer test. Spin–orbit partners, multiplets and satellites aren't calculated.

Polymorph S1, in its structure S2, has the space group P1 and 44 atoms in its cell. Taken as metals: TaTe3, TaTe2.

For reference, Al2Te3, TaTe3, TaTe2 and AlN are relaxed in the same way and put through the same calculation. They made up the lowest mixture of competing phases at 0 K in the learned potential of the structure search. DFT may favour another mixture, so a sample that split could hold other phases, with other spectra.

### Ta3Al5Te12N2, polymorph S1, ordering S2

Within 0.02 Å its space group is P1, and its cell of 44 atoms has these vectors in Å, which fix x, y and z: a₁ = (7.8850, 0.0125, -0.0020); a₂ = (-0.8011, 10.6461, 0.0010); a₃ = (-1.0644, -2.0319, 15.6370). Each atom's number in VASP's tables for this cell (a supercell has its own), its site and its fractional coordinates are:

(This output is printed above, under “Field gradients at the nuclei of Ta3Al5Te12N2, polymorph S1”.)

(This table is printed above, under “Field gradients at the nuclei of Ta3Al5Te12N2, polymorph S1”.)

The ground state in r²SCAN, on a 3×2×2 mesh, where the highest filled level is at 4.4604 and the lowest empty one at 4.6961 eV. Its core levels, by atom, are:

```
       N       E                     dE             d eps       ncg     rms          rms(c)
DAV:  10    -0.104508436867E+04    0.66398E-05   -0.75667E-05  3344   0.272E-02
   1 F= -.10450844E+04 E0= -.10450844E+04  d E =-.610408E-09

the core state eigenenergies are
   1-  1s   -384.0563
   2-  1s   -381.6305
   3-  1s   -383.8994
   4-  1s   -381.6482
   5-  1s  -1526.8154  2s   -106.5726  2p    -67.5197
   6-  1s  -1526.6376  2s   -106.3929  2p    -67.3400
   7-  1s  -1526.1275  2s   -105.8747  2p    -66.8231
   8-  1s  -1526.2067  2s   -105.9905  2p    -66.9379
   9-  1s  -1526.1080  2s   -105.9108  2p    -66.8577
  10-  1s  -1526.7143  2s   -106.4841  2p    -67.4310
  11-  1s  -1526.9647  2s   -106.6514  2p    -67.6005
  12-  1s  -1526.2188  2s   -105.9448  2p    -66.8939
  13-  1s  -1526.1453  2s   -105.9074  2p    -66.8551
  14-  1s  -1526.1638  2s   -105.9185  2p    -66.8665
  15-  1s -31735.5101  2s  -4884.9202  2p  -4390.5400  3s   -975.6266  3p   -813.7269
       3d   -569.1105  4s   -162.8637  4p   -112.1535  4d    -37.6153
  16-  1s -31735.6730  2s  -4885.0856  2p  -4390.7050  3s   -975.7996  3p   -813.8999
       3d   -569.2826  4s   -163.0520  4p   -112.3439  4d    -37.8108
  17-  1s -31736.2403  2s  -4885.6252  2p  -4391.2484  3s   -976.3007  3p   -814.4012
       3d   -569.7868  4s   -163.4920  4p   -112.7778  4d    -38.2191
  18-  1s -31736.3938  2s  -4885.7962  2p  -4391.4168  3s   -976.4979  3p   -814.5982
       3d   -569.9818  4s   -163.7311  4p   -113.0211  4d    -38.4797
  19-  1s -31736.2872  2s  -4885.6941  2p  -4391.3137  3s   -976.4091  3p   -814.5094
       3d   -569.8916  4s   -163.6642  4p   -112.9561  4d    -38.4210
  20-  1s -31736.1659  2s  -4885.5673  2p  -4391.1876  3s   -976.2759  3p   -814.3762
       3d   -569.7588  4s   -163.5225  4p   -112.8139  4d    -38.2755
  21-  1s -31735.8529  2s  -4885.2708  2p  -4390.8895  3s   -975.9930  3p   -814.0933
       3d   -569.4752  4s   -163.2602  4p   -112.5538  4d    -38.0268
  22-  1s -31736.4465  2s  -4885.8416  2p  -4391.4633  3s   -976.5322  3p   -814.6326
       3d   -570.0171  4s   -163.7470  4p   -113.0351  4d    -38.4865
  23-  1s -31736.2683  2s  -4885.6727  2p  -4391.2928  3s   -976.3828  3p   -814.4831
       3d   -569.8659  4s   -163.6293  4p   -112.9203  4d    -38.3824
  24-  1s -31736.2476  2s  -4885.6446  2p  -4391.2653  3s   -976.3507  3p   -814.4510
       3d   -569.8337  4s   -163.5931  4p   -112.8840  4d    -38.3435
  25-  1s -31736.3132  2s  -4885.7048  2p  -4391.3270  3s   -976.3896  3p   -814.4900
       3d   -569.8751  4s   -163.5942  4p   -112.8811  4d    -38.3288
  26-  1s -31735.8300  2s  -4885.2462  2p  -4390.8651  3s   -975.9656  3p   -814.0659
       3d   -569.4480  4s   -163.2278  4p   -112.5208  4d    -37.9922
  27-  1s -31735.3703  2s  -4884.7896  2p  -4390.4080  3s   -975.5132  3p   -813.6134
       3d   -568.9953  4s   -162.7807  4p   -112.0739  4d    -37.5463
  28-  1s -31735.6282  2s  -4885.0425  2p  -4390.6616  3s   -975.7589  3p   -813.8592
       3d   -569.2417  4s   -163.0153  4p   -112.3075  4d    -37.7758
  29-  1s -31736.5278  2s  -4885.9163  2p  -4391.5388  3s   -976.6053  3p   -814.7057
       3d   -570.0897  4s   -163.8231  4p   -113.1123  4d    -38.5630
  30-  1s -31735.5497  2s  -4884.9648  2p  -4390.5841  3s   -975.6800  3p   -813.7803
       3d   -569.1629  4s   -162.9352  4p   -112.2277  4d    -37.6972
  31-  1s -31735.9832  2s  -4885.3951  2p  -4391.0141  3s   -976.1176  3p   -814.2178
       3d   -569.5993  4s   -163.3859  4p   -112.6794  4d    -38.1500
  32-  1s -31736.0177  2s  -4885.4255  2p  -4391.0447  3s   -976.1507  3p   -814.2509
       3d   -569.6318  4s   -163.4270  4p   -112.7218  4d    -38.1937
  33-  1s -31735.9791  2s  -4885.3905  2p  -4391.0101  3s   -976.1009  3p   -814.2012
       3d   -569.5843  4s   -163.3467  4p   -112.6378  4d    -38.1030
  34-  1s -31736.0418  2s  -4885.4359  2p  -4391.0581  3s   -976.1206  3p   -814.2211
       3d   -569.6062  4s   -163.3260  4p   -112.6133  4d    -38.0615
  35-  1s -31736.0320  2s  -4885.4427  2p  -4391.0621  3s   -976.1597  3p   -814.2599
       3d   -569.6421  4s   -163.4180  4p   -112.7104  4d    -38.1781
  36-  1s -31736.7091  2s  -4886.0982  2p  -4391.7202  3s   -976.7904  3p   -814.8908
       3d   -570.2747  4s   -164.0102  4p   -113.2988  4d    -38.7498
  37-  1s -31735.9621  2s  -4885.3508  2p  -4390.9738  3s   -976.0260  3p   -814.1265
       3d   -569.5125  4s   -163.2137  4p   -112.4988  4d    -37.9409
  38-  1s -31735.9741  2s  -4885.3844  2p  -4391.0041  3s   -976.0930  3p   -814.1933
       3d   -569.5765  4s   -163.3358  4p   -112.6266  4d    -38.0910
  39-  1s -67525.7518  2s -11634.1564  2p -10202.7490  3s  -2676.7705  3p  -2249.6312
       3d  -1752.5074  4s   -549.9759  4p   -408.9720  4d   -228.0022  4f    -26.8942
  40-  1s -67525.3273  2s -11633.7328  2p -10202.3251  3s  -2676.3542  3p  -2249.2151
       3d  -1752.0900  4s   -549.5744  4p   -408.5720  4d   -227.6038  4f    -26.5029
  41-  1s -67525.3277  2s -11633.7344  2p -10202.3267  3s  -2676.3561  3p  -2249.2169
       3d  -1752.0919  4s   -549.5763  4p   -408.5739  4d   -227.6058  4f    -26.5052
  42-  1s -67524.9786  2s -11633.3855  2p -10201.9773  3s  -2676.0150  3p  -2248.8758
       3d  -1751.7496  4s   -549.2464  4p   -408.2450  4d   -227.2779  4f    -26.1844
  43-  1s -67525.1754  2s -11633.5823  2p -10202.1744  3s  -2676.2060  3p  -2249.0668
       3d  -1751.9415  4s   -549.4303  4p   -408.4283  4d   -227.4607  4f    -26.3620
  44-  1s -67525.2131  2s -11633.6215  2p -10202.2136  3s  -2676.2466  3p  -2249.1074
       3d  -1751.9819  4s   -549.4734  4p   -408.4717  4d   -227.5045  4f    -26.4072
```

The ground state in LAK, on a 3×2×2 mesh, where the highest filled level is at 4.7473 and the lowest empty one at 4.9797 eV. Its core levels, by atom, are:

```
       N       E                     dE             d eps       ncg     rms          rms(c)
DAV:  18     0.929229910474E+03   -0.70431E-05   -0.12937E-05  2024   0.153E-02
   1 F= 0.92922991E+03 E0= 0.92922991E+03  d E =-.949952E-09

the core state eigenenergies are
   1-  1s   -384.2481
   2-  1s   -381.7424
   3-  1s   -384.0957
   4-  1s   -381.7587
   5-  1s  -1528.7022  2s   -108.0750  2p    -68.6192
   6-  1s  -1528.5048  2s   -107.8826  2p    -68.4267
   7-  1s  -1528.0662  2s   -107.4157  2p    -67.9616
   8-  1s  -1528.1495  2s   -107.5328  2p    -68.0782
   9-  1s  -1528.0538  2s   -107.4533  2p    -67.9986
  10-  1s  -1528.5784  2s   -107.9683  2p    -68.5124
  11-  1s  -1528.8151  2s   -108.1302  2p    -68.6753
  12-  1s  -1528.1510  2s   -107.4828  2p    -68.0291
  13-  1s  -1528.0807  2s   -107.4442  2p    -67.9896
  14-  1s  -1528.1050  2s   -107.4614  2p    -68.0069
  15-  1s -31759.0616  2s  -4898.1535  2p  -4404.8525  3s   -980.8009  3p   -819.0365
       3d   -575.0657  4s   -165.3232  4p   -114.5129  4d    -39.4615
  16-  1s -31759.2065  2s  -4898.3024  2p  -4405.0007  3s   -980.9595  3p   -819.1951
       3d   -575.2232  4s   -165.5007  4p   -114.6930  4d    -39.6473
  17-  1s -31759.6609  2s  -4898.7345  2p  -4405.4358  3s   -981.3607  3p   -819.5963
       3d   -575.6267  4s   -165.8509  4p   -115.0399  4d    -39.9814
  18-  1s -31759.9413  2s  -4899.0284  2p  -4405.7278  3s   -981.6752  3p   -819.9108
       3d   -575.9396  4s   -166.1998  4p   -115.3911  4d    -40.3394
  19-  1s -31759.8102  2s  -4898.9019  2p  -4405.6002  3s   -981.5617  3p   -819.7973
       3d   -575.8250  4s   -166.1081  4p   -115.3000  4d    -40.2513
  20-  1s -31759.6475  2s  -4898.7372  2p  -4405.4357  3s   -981.3957  3p   -819.6312
       3d   -575.6587  4s   -165.9416  4p   -115.1347  4d    -40.0854
  21-  1s -31759.4381  2s  -4898.5357  2p  -4405.2338  3s   -981.1960  3p   -819.4316
       3d   -575.4594  4s   -165.7428  4p   -114.9354  4d    -39.8913
  22-  1s -31759.9860  2s  -4899.0646  2p  -4405.7651  3s   -981.6982  3p   -819.9338
       3d   -575.9637  4s   -166.1995  4p   -115.3883  4d    -40.3294
  23-  1s -31759.7974  2s  -4898.8862  2p  -4405.5849  3s   -981.5406  3p   -819.7762
       3d   -575.8043  4s   -166.0773  4p   -115.2684  4d    -40.2169
  24-  1s -31759.7773  2s  -4898.8590  2p  -4405.5583  3s   -981.5100  3p   -819.7456
       3d   -575.7737  4s   -166.0426  4p   -115.2334  4d    -40.1766
  25-  1s -31759.8692  2s  -4898.9427  2p  -4405.6439  3s   -981.5681  3p   -819.8037
       3d   -575.8344  4s   -166.0546  4p   -115.2419  4d    -40.1777
  26-  1s -31759.4244  2s  -4898.5195  2p  -4405.2179  3s   -981.1757  3p   -819.4113
       3d   -575.4395  4s   -165.7152  4p   -114.9070  4d    -39.8601
  27-  1s -31758.9157  2s  -4898.0170  2p  -4404.7145  3s   -980.6819  3p   -818.9175
       3d   -574.9451  4s   -165.2358  4p   -114.4288  4d    -39.3872
  28-  1s -31759.1551  2s  -4898.2529  2p  -4404.9509  3s   -980.9128  3p   -819.1483
       3d   -575.1763  4s   -165.4587  4p   -114.6513  4d    -39.6072
  29-  1s -31759.9776  2s  -4899.0558  2p  -4405.7561  3s   -981.6967  3p   -819.9322
       3d   -575.9609  4s   -166.2154  4p   -115.4081  4d    -40.3566
  30-  1s -31759.0611  2s  -4898.1603  2p  -4404.8584  3s   -980.8195  3p   -819.0550
       3d   -575.0830  4s   -165.3649  4p   -114.5582  4d    -39.5164
  31-  1s -31759.4847  2s  -4898.5817  2p  -4405.2793  3s   -981.2496  3p   -819.4851
       3d   -575.5120  4s   -165.8106  4p   -115.0043  4d    -39.9613
  32-  1s -31759.5132  2s  -4898.6084  2p  -4405.3058  3s   -981.2820  3p   -819.5175
       3d   -575.5435  4s   -165.8554  4p   -115.0508  4d    -40.0081
  33-  1s -31759.5594  2s  -4898.6508  2p  -4405.3498  3s   -981.2998  3p   -819.5353
       3d   -575.5643  4s   -165.8261  4p   -115.0165  4d    -39.9657
  34-  1s -31759.4937  2s  -4898.5750  2p  -4405.2755  3s   -981.2080  3p   -819.4436
       3d   -575.4736  4s   -165.7089  4p   -114.8987  4d    -39.8438
  35-  1s -31759.5522  2s  -4898.6471  2p  -4405.3451  3s   -981.3084  3p   -819.5440
       3d   -575.5716  4s   -165.8575  4p   -115.0502  4d    -40.0044
  36-  1s -31760.2317  2s  -4899.3069  2p  -4406.0073  3s   -981.9457  3p   -820.1813
       3d   -576.2104  4s   -166.4578  4p   -115.6477  4d    -40.5868
  37-  1s -31759.4821  2s  -4898.5542  2p  -4405.2560  3s   -981.1722  3p   -819.4078
       3d   -575.4393  4s   -165.6456  4p   -114.8320  4d    -39.7668
  38-  1s -31759.5696  2s  -4898.6587  2p  -4405.3579  3s   -981.3041  3p   -819.5397
       3d   -575.5690  4s   -165.8242  4p   -115.0139  4d    -39.9606
  39-  1s -67558.1291  2s -11653.8646  2p -10224.2703  3s  -2685.2607  3p  -2258.5840
       3d  -1762.7400  4s   -554.0084  4p   -412.9743  4d   -231.9519  4f    -29.8393
  40-  1s -67557.6943  2s -11653.4301  2p -10223.8355  3s  -2684.8320  3p  -2258.1554
       3d  -1762.3104  4s   -553.5918  4p   -412.5591  4d   -231.5386  4f    -29.4342
  41-  1s -67557.6794  2s -11653.4181  2p -10223.8233  3s  -2684.8224  3p  -2258.1458
       3d  -1762.3006  4s   -553.5855  4p   -412.5532  4d   -231.5330  4f    -29.4289
  42-  1s -67557.3353  2s -11653.0728  2p -10223.4777  3s  -2684.4831  3p  -2257.8066
       3d  -1761.9604  4s   -553.2544  4p   -412.2227  4d   -231.2033  4f    -29.1066
  43-  1s -67557.5453  2s -11653.2830  2p -10223.6882  3s  -2684.6873  3p  -2258.0108
       3d  -1762.1655  4s   -553.4515  4p   -412.4192  4d   -231.3992  4f    -29.2963
  44-  1s -67557.5712  2s -11653.3114  2p -10223.7164  3s  -2684.7184  3p  -2258.0418
       3d  -1762.1962  4s   -553.4871  4p   -412.4553  4d   -231.4359  4f    -29.3347
```

A level's depth is the highest filled level less its own energy:

| Site | Shell | Depth in r²SCAN (eV) | Depth in LAK (eV) |
| --- | --- | --- | --- |
| N1 | 1s | 388.517 | 388.995 |
| N2 | 1s | 386.091 | 386.490 |
| N3 | 1s | 388.360 | 388.843 |
| N4 | 1s | 386.109 | 386.506 |
| Al1 | 2p | 71.980 | 73.367 |
| Al2 | 2p | 71.800 | 73.174 |
| Al3 | 2p | 71.284 | 72.709 |
| Al4 | 2p | 71.398 | 72.825 |
| Al5 | 2p | 71.318 | 72.746 |
| Al6 | 2p | 71.891 | 73.260 |
| Al7 | 2p | 72.061 | 73.423 |
| Al8 | 2p | 71.354 | 72.776 |
| Al9 | 2p | 71.315 | 72.737 |
| Al10 | 2p | 71.327 | 72.754 |
| Te1 | 3d | 573.571 | 579.813 |
| Te2 | 3d | 573.743 | 579.971 |
| Te3 | 3d | 574.247 | 580.374 |
| Te4 | 3d | 574.442 | 580.687 |
| Te5 | 3d | 574.352 | 580.572 |
| Te6 | 3d | 574.219 | 580.406 |
| Te7 | 3d | 573.936 | 580.207 |
| Te8 | 3d | 574.478 | 580.711 |
| Te9 | 3d | 574.326 | 580.552 |
| Te10 | 3d | 574.294 | 580.521 |
| Te11 | 3d | 574.336 | 580.582 |
| Te12 | 3d | 573.908 | 580.187 |
| Te13 | 3d | 573.456 | 579.692 |
| Te14 | 3d | 573.702 | 579.924 |
| Te15 | 3d | 574.550 | 580.708 |
| Te16 | 3d | 573.623 | 579.830 |
| Te17 | 3d | 574.060 | 580.259 |
| Te18 | 3d | 574.092 | 580.291 |
| Te19 | 3d | 574.045 | 580.312 |
| Te20 | 3d | 574.067 | 580.221 |
| Te21 | 3d | 574.103 | 580.319 |
| Te22 | 3d | 574.735 | 580.958 |
| Te23 | 3d | 573.973 | 580.187 |
| Te24 | 3d | 574.037 | 580.316 |
| Ta1 | 4f | 31.355 | 34.587 |
| Ta2 | 4f | 30.963 | 34.181 |
| Ta3 | 4f | 30.966 | 34.176 |
| Ta4 | 4f | 30.645 | 33.854 |
| Ta5 | 4f | 30.822 | 34.044 |
| Ta6 | 4f | 30.868 | 34.082 |

Its holes are made in a supercell of 88 atoms, in which a hole's images lie at least 12.8 Å away. The electron leaves the cell, whose charge a uniform background cancels.

The charge's images are screened by the electrons' permittivity, which r²SCAN gives, for independent particles and at zero frequency, as:

```
  frequency dependent      REAL DIELECTRIC FUNCTION (independent particle, no local field effects) density-density
     E(ev)        X           Y           Z
  ------------------------------------------------
    0.000000   25.492106   10.926498   10.340297
```

Only the diagonal is shown and used.

With it, Ewald's sum for a point charge in this supercell gives 0.098 eV, which the images have taken off the hole's energy and is added back.

A hole in N1's 1s shell, on a 2×2×2 mesh. The settings with the hole are below, and then the last cycles without it and with it.

```
ENCUT = 450
LREAL = Auto
NBANDS = 274
ISMEAR = 0
SIGMA = 0.03
METAGGA = R2SCAN
ICORELEVEL = 2
CLNT = 1
CLN = 1
CLL = 0
CLZ = 1
NELECT = 520.0

       N       E                     dE             d eps       ncg     rms          rms(c)
DAV:  10    -0.205981202866E+04    0.21635E-03   -0.12129E-03  5340   0.703E-02    0.555E-02
DAV:  11    -0.205981205523E+04   -0.26572E-04   -0.37650E-04  3885   0.330E-02
   1 F= -.20598121E+04 E0= -.20598121E+04  d E =-.331851E-09
the core state eigenenergies are
   1-  1s   -384.3934

       N       E                     dE             d eps       ncg     rms          rms(c)
DAV:  14    -0.214664250630E+04    0.22076E-04   -0.90659E-04  4905   0.535E-02    0.125E-01
DAV:  15    -0.214664249858E+04    0.77211E-05   -0.14583E-04  2970   0.232E-02
   1 F= -.21466425E+04 E0= -.21466425E+04  d E =-.651678E-09
```

VASP's list of core levels for the supercell without the hole has it at -384.3934 eV. So the hole adds (-2146.642) − (-2059.812) + (-384.393) + 0.098 = -471.126 eV to the level's depth.

A hole in N2's 1s shell, on a 2×2×2 mesh. The settings with the hole are below, and then the last cycles without it and with it.

```
ENCUT = 450
LREAL = Auto
NBANDS = 274
ISMEAR = 0
SIGMA = 0.03
METAGGA = R2SCAN
ICORELEVEL = 2
CLNT = 1
CLN = 1
CLL = 0
CLZ = 1
NELECT = 520.0

       N       E                     dE             d eps       ncg     rms          rms(c)
DAV:  10    -0.205980881594E+04    0.31017E-04   -0.15162E-03  5385   0.745E-02    0.523E-02
DAV:  11    -0.205980879565E+04    0.20295E-04   -0.15229E-04  3345   0.225E-02
   1 F= -.20598088E+04 E0= -.20598088E+04  d E =-.332341E-09
the core state eigenenergies are
   1-  1s   -381.9310

       N       E                     dE             d eps       ncg     rms          rms(c)
DAV:  12    -0.214859338108E+04   -0.80616E-03   -0.12444E-02  4725   0.156E-01    0.396E-01
DAV:  13    -0.214859335658E+04    0.24496E-04   -0.85727E-04  5535   0.526E-02
   1 F= -.21485934E+04 E0= -.21485934E+04  d E =-.710165E-10
```

VASP's list of core levels for the supercell without the hole has it at -381.9310 eV. So the hole adds (-2148.593) − (-2059.809) + (-381.931) + 0.098 = -470.618 eV to the level's depth.

A hole in N3's 1s shell, on a 2×2×2 mesh. The settings with the hole are below, and then the last cycles without it and with it.

```
ENCUT = 450
LREAL = Auto
NBANDS = 274
ISMEAR = 0
SIGMA = 0.03
METAGGA = R2SCAN
ICORELEVEL = 2
CLNT = 1
CLN = 1
CLL = 0
CLZ = 1
NELECT = 520.0

       N       E                     dE             d eps       ncg     rms          rms(c)
DAV:  10    -0.205981266859E+04   -0.33100E-05   -0.18581E-03  4455   0.673E-02    0.581E-02
DAV:  11    -0.205981266525E+04    0.33340E-05   -0.20561E-04  3420   0.315E-02
   1 F= -.20598127E+04 E0= -.20598127E+04  d E =-.330829E-09
the core state eigenenergies are
   1-  1s   -384.2363

       N       E                     dE             d eps       ncg     rms          rms(c)
DAV:  13    -0.214682517213E+04   -0.23017E-04   -0.25939E-03  5370   0.962E-02    0.110E-01
DAV:  14    -0.214682523384E+04   -0.61701E-04   -0.81187E-04  4530   0.442E-02
   1 F= -.21468252E+04 E0= -.21468252E+04  d E =-.621840E-09
```

VASP's list of core levels for the supercell without the hole has it at -384.2363 eV. So the hole adds (-2146.825) − (-2059.813) + (-384.236) + 0.098 = -471.151 eV to the level's depth.

A hole in N4's 1s shell, on a 2×2×2 mesh. The settings with the hole are below, and then the last cycles without it and with it.

```
ENCUT = 450
LREAL = Auto
NBANDS = 274
ISMEAR = 0
SIGMA = 0.03
METAGGA = R2SCAN
ICORELEVEL = 2
CLNT = 1
CLN = 1
CLL = 0
CLZ = 1
NELECT = 520.0

       N       E                     dE             d eps       ncg     rms          rms(c)
DAV:  10    -0.205980822205E+04    0.30334E-04   -0.15162E-03  5085   0.717E-02    0.494E-02
DAV:  11    -0.205980820554E+04    0.16511E-04   -0.15591E-04  3360   0.227E-02
   1 F= -.20598082E+04 E0= -.20598082E+04  d E =-.330185E-09
the core state eigenenergies are
   1-  1s   -381.9473

       N       E                     dE             d eps       ncg     rms          rms(c)
DAV:  13    -0.214856884274E+04    0.14081E-03   -0.78949E-04  5595   0.556E-02    0.377E-01
DAV:  14    -0.214856879204E+04    0.50699E-04   -0.65973E-04  4995   0.521E-02
   1 F= -.21485688E+04 E0= -.21485688E+04  d E =-.763091E-10
```

VASP's list of core levels for the supercell without the hole has it at -381.9473 eV. So the hole adds (-2148.569) − (-2059.808) + (-381.947) + 0.098 = -470.610 eV to the level's depth.

A hole in Al2's 2p shell, on a 2×2×2 mesh. The settings with the hole are below, and then the last cycles without it and with it.

```
ENCUT = 450
LREAL = Auto
NBANDS = 274
ISMEAR = 0
SIGMA = 0.03
METAGGA = R2SCAN
ICORELEVEL = 2
CLNT = 2
CLN = 2
CLL = 1
CLZ = 1
NELECT = 520.0

       N       E                     dE             d eps       ncg     rms          rms(c)
DAV:   9    -0.205979961967E+04    0.16558E-03   -0.39514E-03  4824   0.110E-01    0.843E-02
DAV:  10    -0.205979962071E+04   -0.10420E-05   -0.70182E-04  4104   0.562E-02
   1 F= -.20597996E+04 E0= -.20597996E+04  d E =-.338542E-09
the core state eigenenergies are
   9-  1s  -1526.9476  2s   -106.7038  2p    -67.6509

       N       E                     dE             d eps       ncg     rms          rms(c)
DAV:  13    -0.206530106042E+04   -0.55982E-04   -0.27019E-03  4496   0.835E-02    0.221E-01
DAV:  14    -0.206530102103E+04    0.39384E-04   -0.35958E-04  4080   0.422E-02
   1 F= -.20653010E+04 E0= -.20653010E+04  d E =-.156690E-08
```

VASP's list of core levels for the supercell without the hole has it at -67.6509 eV. So the hole adds (-2065.301) − (-2059.800) + (-67.651) + 0.098 = -73.055 eV to the level's depth.

A hole in Al3's 2p shell, on a 2×2×2 mesh. The settings with the hole are below, and then the last cycles without it and with it.

```
ENCUT = 450
LREAL = Auto
NBANDS = 274
ISMEAR = 0
SIGMA = 0.03
METAGGA = R2SCAN
ICORELEVEL = 2
CLNT = 2
CLN = 2
CLL = 1
CLZ = 1
NELECT = 520.0

       N       E                     dE             d eps       ncg     rms          rms(c)
DAV:   9    -0.205980188510E+04    0.15937E-03   -0.30016E-03  5128   0.988E-02    0.806E-02
DAV:  10    -0.205980188137E+04    0.37322E-05   -0.69916E-04  4168   0.554E-02
   1 F= -.20598019E+04 E0= -.20598019E+04  d E =-.342664E-09
the core state eigenenergies are
   9-  1s  -1526.4362  2s   -106.1837  2p    -67.1321

       N       E                     dE             d eps       ncg     rms          rms(c)
DAV:  16    -0.206561904234E+04   -0.15631E-03   -0.63268E-04  4384   0.444E-02    0.253E-01
DAV:  17    -0.206561897471E+04    0.67623E-04   -0.55370E-05  2496   0.170E-02
   1 F= -.20656190E+04 E0= -.20656190E+04  d E =-.121281E-10
```

VASP's list of core levels for the supercell without the hole has it at -67.1321 eV. So the hole adds (-2065.619) − (-2059.802) + (-67.132) + 0.098 = -72.852 eV to the level's depth.

A hole in Al4's 2p shell, on a 2×2×2 mesh. The settings with the hole are below, and then the last cycles without it and with it.

```
ENCUT = 450
LREAL = Auto
NBANDS = 274
ISMEAR = 0
SIGMA = 0.03
METAGGA = R2SCAN
ICORELEVEL = 2
CLNT = 2
CLN = 2
CLL = 1
CLZ = 1
NELECT = 520.0

       N       E                     dE             d eps       ncg     rms          rms(c)
DAV:   9    -0.205980209601E+04    0.15243E-03   -0.33733E-03  4992   0.104E-01    0.796E-02
DAV:  10    -0.205980208811E+04    0.78978E-05   -0.66189E-04  4072   0.541E-02
   1 F= -.20598021E+04 E0= -.20598021E+04  d E =-.338735E-09
the core state eigenenergies are
   9-  1s  -1526.5102  2s   -106.2948  2p    -67.2421

       N       E                     dE             d eps       ncg     rms          rms(c)
DAV:  12    -0.206542952641E+04   -0.73641E-04   -0.55760E-03  5136   0.124E-01    0.346E-01
DAV:  13    -0.206542956606E+04   -0.39645E-04   -0.60482E-04  4272   0.405E-02
   1 F= -.20654296E+04 E0= -.20654296E+04  d E =-.976339E-10
```

VASP's list of core levels for the supercell without the hole has it at -67.2421 eV. So the hole adds (-2065.430) − (-2059.802) + (-67.242) + 0.098 = -72.772 eV to the level's depth.

A hole in Al7's 2p shell, on a 2×2×2 mesh. The settings with the hole are below, and then the last cycles without it and with it.

```
ENCUT = 450
LREAL = Auto
NBANDS = 274
ISMEAR = 0
SIGMA = 0.03
METAGGA = R2SCAN
ICORELEVEL = 2
CLNT = 2
CLN = 2
CLL = 1
CLZ = 1
NELECT = 520.0

       N       E                     dE             d eps       ncg     rms          rms(c)
DAV:   9    -0.205980055151E+04    0.20049E-03   -0.31381E-03  5048   0.999E-02    0.782E-02
DAV:  10    -0.205980055931E+04   -0.78003E-05   -0.67754E-04  4080   0.536E-02
   1 F= -.20598006E+04 E0= -.20598006E+04  d E =-.339425E-09
the core state eigenenergies are
   9-  1s  -1527.2739  2s   -106.9615  2p    -67.9106

       N       E                     dE             d eps       ncg     rms          rms(c)
DAV:  13    -0.206507139211E+04   -0.26993E-03   -0.43489E-03  4480   0.102E-01    0.239E-01
DAV:  14    -0.206507140048E+04   -0.83775E-05   -0.24783E-04  3384   0.304E-02
   1 F= -.20650714E+04 E0= -.20650714E+04  d E =-.106468E-08
```

VASP's list of core levels for the supercell without the hole has it at -67.9106 eV. So the hole adds (-2065.071) − (-2059.801) + (-67.911) + 0.098 = -73.084 eV to the level's depth.

A hole in Te3's 3d shell, on a 2×2×2 mesh. The settings with the hole are below, and then the last cycles without it and with it.

```
ENCUT = 450
LREAL = Auto
NBANDS = 274
ISMEAR = 0
SIGMA = 0.03
METAGGA = R2SCAN
ICORELEVEL = 2
CLNT = 3
CLN = 3
CLL = 2
CLZ = 1
NELECT = 520.0

       N       E                     dE             d eps       ncg     rms          rms(c)
DAV:  10    -0.205982488684E+04    0.22576E-03   -0.11515E-03  5312   0.768E-02    0.504E-02
DAV:  11    -0.205982493032E+04   -0.43478E-04   -0.53395E-04  3792   0.399E-02
   1 F= -.20598249E+04 E0= -.20598249E+04  d E =-.330266E-09
the core state eigenenergies are
  29-  1s -31736.5246  2s  -4885.9099  2p  -4391.5330  3s   -976.5860  3p   -814.6864
       3d   -570.0720  4s   -163.7782  4p   -113.0642  4d    -38.5058

       N       E                     dE             d eps       ncg     rms          rms(c)
DAV:  14    -0.202915702596E+04    0.24069E-04   -0.97166E-04  5248   0.548E-02    0.162E-01
DAV:  15    -0.202915703885E+04   -0.12892E-04   -0.18612E-04  2968   0.331E-02
   1 F= -.20291570E+04 E0= -.20291570E+04  d E =-.671683E-04
```

VASP's list of core levels for the supercell without the hole has it at -570.0720 eV. So the hole adds (-2029.157) − (-2059.825) + (-570.072) + 0.098 = -539.307 eV to the level's depth.

A hole in Te7's 3d shell, on a 2×2×2 mesh. The settings with the hole are below, and then the last cycles without it and with it.

```
ENCUT = 450
LREAL = Auto
NBANDS = 274
ISMEAR = 0
SIGMA = 0.03
METAGGA = R2SCAN
ICORELEVEL = 2
CLNT = 3
CLN = 3
CLL = 2
CLZ = 1
NELECT = 520.0

       N       E                     dE             d eps       ncg     rms          rms(c)
DAV:  11    -0.205982714368E+04    0.99874E-04   -0.29444E-03  4272   0.852E-02    0.633E-02
DAV:  12    -0.205982716319E+04   -0.19509E-04   -0.44092E-04  3760   0.440E-02
   1 F= -.20598272E+04 E0= -.20598272E+04  d E =-.327714E-09
the core state eigenenergies are
  29-  1s -31736.1533  2s  -4885.5710  2p  -4391.1897  3s   -976.2929  3p   -814.3931
       3d   -569.7750  4s   -163.5595  4p   -112.8530  4d    -38.3258

       N       E                     dE             d eps       ncg     rms          rms(c)
DAV:  14    -0.202890710790E+04   -0.22269E-03   -0.94240E-04  4608   0.619E-02    0.881E-02
DAV:  15    -0.202890717750E+04   -0.69598E-04   -0.47659E-04  4240   0.442E-02
   1 F= -.20289072E+04 E0= -.20289072E+04  d E =-.126489E-08
```

VASP's list of core levels for the supercell without the hole has it at -569.7750 eV. So the hole adds (-2028.907) − (-2059.827) + (-569.775) + 0.098 = -538.757 eV to the level's depth.

A hole in Te8's 3d shell, on a 2×2×2 mesh. The settings with the hole are below, and then the last cycles without it and with it.

```
ENCUT = 450
LREAL = Auto
NBANDS = 274
ISMEAR = 0
SIGMA = 0.03
METAGGA = R2SCAN
ICORELEVEL = 2
CLNT = 3
CLN = 3
CLL = 2
CLZ = 1
NELECT = 520.0

       N       E                     dE             d eps       ncg     rms          rms(c)
DAV:   9    -0.205982508088E+04    0.61575E-04   -0.39522E-03  4928   0.110E-01    0.873E-02
DAV:  10    -0.205982503106E+04    0.49823E-04   -0.69557E-04  4160   0.559E-02
   1 F= -.20598250E+04 E0= -.20598250E+04  d E =-.336511E-09
the core state eigenenergies are
  29-  1s -31736.7437  2s  -4886.1386  2p  -4391.7604  3s   -976.8290  3p   -814.9294
       3d   -570.3139  4s   -164.0434  4p   -113.3314  4d    -38.7828

       N       E                     dE             d eps       ncg     rms          rms(c)
DAV:  18    -0.202863702170E+04    0.94063E-04   -0.27158E-04  3520   0.271E-02    0.186E-01
DAV:  19    -0.202863702523E+04   -0.35307E-05   -0.78242E-05  2632   0.189E-02
   1 F= -.20286370E+04 E0= -.20286370E+04  d E =-.640310E-04
```

VASP's list of core levels for the supercell without the hole has it at -570.3139 eV. So the hole adds (-2028.637) − (-2059.825) + (-570.314) + 0.098 = -539.028 eV to the level's depth.

A hole in Te13's 3d shell, on a 2×2×2 mesh. The settings with the hole are below, and then the last cycles without it and with it.

```
ENCUT = 450
LREAL = Auto
NBANDS = 274
ISMEAR = 0
SIGMA = 0.03
METAGGA = R2SCAN
ICORELEVEL = 2
CLNT = 3
CLN = 3
CLL = 2
CLZ = 1
NELECT = 520.0

       N       E                     dE             d eps       ncg     rms          rms(c)
DAV:  11    -0.205982626947E+04   -0.67611E-04   -0.10949E-03  3896   0.528E-02    0.443E-02
DAV:  12    -0.205982625484E+04    0.14629E-04   -0.47486E-05  2488   0.159E-02
   1 F= -.20598263E+04 E0= -.20598263E+04  d E =-.329109E-09
the core state eigenenergies are
  29-  1s -31735.6757  2s  -4885.0949  2p  -4390.7133  3s   -975.8183  3p   -813.9186
       3d   -569.3005  4s   -163.0857  4p   -112.3789  4d    -37.8512

       N       E                     dE             d eps       ncg     rms          rms(c)
DAV:  15    -0.202950196704E+04   -0.14484E-03   -0.80371E-04  4336   0.517E-02    0.730E-02
DAV:  16    -0.202950194016E+04    0.26879E-04   -0.63316E-05  2496   0.150E-02
   1 F= -.20295019E+04 E0= -.20295019E+04  d E =-.297902E-11
```

VASP's list of core levels for the supercell without the hole has it at -569.3005 eV. So the hole adds (-2029.502) − (-2059.826) + (-569.301) + 0.098 = -538.879 eV to the level's depth.

A hole in Te17's 3d shell, on a 2×2×2 mesh. The settings with the hole are below, and then the last cycles without it and with it.

```
ENCUT = 450
LREAL = Auto
NBANDS = 274
ISMEAR = 0
SIGMA = 0.03
METAGGA = R2SCAN
ICORELEVEL = 2
CLNT = 3
CLN = 3
CLL = 2
CLZ = 1
NELECT = 520.0

       N       E                     dE             d eps       ncg     rms          rms(c)
DAV:  10    -0.205982791013E+04    0.20042E-03   -0.10570E-03  5320   0.746E-02    0.533E-02
DAV:  11    -0.205982795449E+04   -0.44361E-04   -0.49824E-04  3752   0.383E-02
   1 F= -.20598280E+04 E0= -.20598280E+04  d E =-.330890E-09
the core state eigenenergies are
  29-  1s -31736.2845  2s  -4885.6967  2p  -4391.3156  3s   -976.4195  3p   -814.5197
       3d   -569.9012  4s   -163.6885  4p   -112.9821  4d    -38.4528

       N       E                     dE             d eps       ncg     rms          rms(c)
DAV:  16    -0.202899555184E+04    0.53455E-04   -0.10463E-03  5088   0.588E-02    0.957E-02
DAV:  17    -0.202899554476E+04    0.70739E-05   -0.23113E-04  2928   0.288E-02
   1 F= -.20289955E+04 E0= -.20289955E+04  d E =-.500178E-10
```

VASP's list of core levels for the supercell without the hole has it at -569.9012 eV. So the hole adds (-2028.996) − (-2059.828) + (-569.901) + 0.098 = -538.971 eV to the level's depth.

A hole in Te18's 3d shell, on a 2×2×2 mesh. The settings with the hole are below, and then the last cycles without it and with it.

```
ENCUT = 450
LREAL = Auto
NBANDS = 274
ISMEAR = 0
SIGMA = 0.03
METAGGA = R2SCAN
ICORELEVEL = 2
CLNT = 3
CLN = 3
CLL = 2
CLZ = 1
NELECT = 520.0

       N       E                     dE             d eps       ncg     rms          rms(c)
DAV:  11    -0.205982873532E+04   -0.60873E-04   -0.10710E-03  3880   0.520E-02    0.466E-02
DAV:  12    -0.205982872281E+04    0.12503E-04   -0.46706E-05  2480   0.158E-02
   1 F= -.20598287E+04 E0= -.20598287E+04  d E =-.332560E-09
the core state eigenenergies are
  29-  1s -31736.2998  2s  -4885.7080  2p  -4391.3271  3s   -976.4337  3p   -814.5338
       3d   -569.9146  4s   -163.7108  4p   -113.0056  4d    -38.4778

       N       E                     dE             d eps       ncg     rms          rms(c)
DAV:  15    -0.202909848331E+04   -0.22972E-03   -0.10181E-03  4968   0.645E-02    0.891E-02
DAV:  16    -0.202909846471E+04    0.18598E-04   -0.21615E-04  2928   0.367E-02
   1 F= -.20290985E+04 E0= -.20290985E+04  d E =-.560554E-05
```

VASP's list of core levels for the supercell without the hole has it at -569.9146 eV. So the hole adds (-2029.098) − (-2059.829) + (-569.915) + 0.098 = -539.087 eV to the level's depth.

A hole in Te22's 3d shell, on a 2×2×2 mesh. The settings with the hole are below, and then the last cycles without it and with it.

```
ENCUT = 450
LREAL = Auto
NBANDS = 274
ISMEAR = 0
SIGMA = 0.03
METAGGA = R2SCAN
ICORELEVEL = 2
CLNT = 3
CLN = 3
CLL = 2
CLZ = 1
NELECT = 520.0

       N       E                     dE             d eps       ncg     rms          rms(c)
DAV:  11    -0.205982745975E+04    0.73451E-08   -0.14493E-03  4216   0.614E-02    0.554E-02
DAV:  12    -0.205982746372E+04   -0.39724E-05   -0.21726E-04  3152   0.315E-02
   1 F= -.20598275E+04 E0= -.20598275E+04  d E =-.325790E-09
the core state eigenenergies are
  29-  1s -31737.0125  2s  -4886.4018  2p  -4392.0238  3s   -977.0944  3p   -815.1948
       3d   -570.5786  4s   -164.3148  4p   -113.6035  4d    -39.0548

       N       E                     dE             d eps       ncg     rms          rms(c)
DAV:  15    -0.202861266775E+04   -0.32135E-03   -0.11942E-03  5440   0.734E-02    0.573E-02
DAV:  16    -0.202861267949E+04   -0.11747E-04   -0.17615E-04  2736   0.243E-02
   1 F= -.20286127E+04 E0= -.20286127E+04  d E =-.358344E-10
```

VASP's list of core levels for the supercell without the hole has it at -570.5786 eV. So the hole adds (-2028.613) − (-2059.827) + (-570.579) + 0.098 = -539.266 eV to the level's depth.

A hole in Te23's 3d shell, on a 2×2×2 mesh. The hole pulls an empty level down to the valence top or below it, and the gap, which is negative if an empty level of one spin lies under a filled one of the other, goes from 0.24 to 0.03 eV. Electrons flow into that level, and the charge may spread. The settings with the hole are below, and then the last cycles without it and with it.

```
ENCUT = 450
LREAL = Auto
NBANDS = 274
ISMEAR = 0
SIGMA = 0.03
METAGGA = R2SCAN
ICORELEVEL = 2
CLNT = 3
CLN = 3
CLL = 2
CLZ = 1
NELECT = 520.0

       N       E                     dE             d eps       ncg     rms          rms(c)
DAV:   9    -0.205982512477E+04    0.17707E-03   -0.26421E-03  5176   0.978E-02    0.824E-02
DAV:  10    -0.205982510969E+04    0.15085E-04   -0.77145E-04  4240   0.542E-02
   1 F= -.20598251E+04 E0= -.20598251E+04  d E =-.337759E-09
the core state eigenenergies are
  29-  1s -31736.2619  2s  -4885.6504  2p  -4391.2734  3s   -976.3252  3p   -814.4257
       3d   -569.8118  4s   -163.5125  4p   -112.7976  4d    -38.2395

       N       E                     dE             d eps       ncg     rms          rms(c)
DAV:  17    -0.202906011568E+04   -0.19240E-02   -0.29931E-03  4456   0.888E-02    0.170E-01
DAV:  18    -0.202906014312E+04   -0.27446E-04   -0.22170E-04  3268   0.259E-02
   1 F= -.20290601E+04 E0= -.20290568E+04  d E =-.659461E-02
```

VASP's list of core levels for the supercell without the hole has it at -569.8118 eV. So the hole adds (-2029.057) − (-2059.825) + (-569.812) + 0.098 = -538.946 eV to the level's depth.

The hole in Ta1 gave nothing, since the electrons didn't settle.

The hole in Ta3 gave nothing, since the electrons didn't settle.

The hole in Ta4 gave nothing, since the electrons didn't settle.

The hole in Ta6 gave nothing, since the electrons didn't settle.

| Site | Depth (eV) | Hole taken from | What it adds (eV) | Sum (eV) |
| --- | --- | --- | --- | --- |
| N1 | 388.517 | N1 | -471.126 | -82.610 |
| N2 | 386.091 | N2 | -470.618 | -84.527 |
| N3 | 388.360 | N3 | -471.151 | -82.792 |
| N4 | 386.109 | N4 | -470.610 | -84.502 |
| Al1 | 71.980 | Al7 | -73.084 | -1.104 |
| Al2 | 71.800 | Al2 | -73.055 | -1.254 |
| Al3 | 71.284 | Al3 | -72.852 | -1.568 |
| Al4 | 71.398 | Al4 | -72.772 | -1.374 |
| Al5 | 71.318 | Al3 | -72.852 | -1.534 |
| Al6 | 71.891 | Al2 | -73.055 | -1.163 |
| Al7 | 72.061 | Al7 | -73.084 | -1.023 |
| Al8 | 71.354 | Al4 | -72.772 | -1.418 |
| Al9 | 71.315 | Al3 | -72.852 | -1.536 |
| Al10 | 71.327 | Al3 | -72.852 | -1.525 |
| Te1 | 573.571 | Te13 | -538.879 | 34.692 |
| Te2 | 573.743 | Te13 | -538.879 | 34.864 |
| Te3 | 574.247 | Te3 | -539.307 | 34.941 |
| Te4 | 574.442 | Te8 | -539.028 | 35.414 |
| Te5 | 574.352 | Te18 | -539.087 | 35.265 |
| Te6 | 574.219 | Te18 | -539.087 | 35.132 |
| Te7 | 573.936 | Te7 | -538.757 | 35.178 |
| Te8 | 574.478 | Te8 | -539.028 | 35.449 |
| Te9 | 574.326 | Te18 | -539.087 | 35.239 |
| Te10 | 574.294 | Te18 | -539.087 | 35.207 |
| Te11 | 574.336 | Te8 | -539.028 | 35.307 |
| Te12 | 573.908 | Te7 | -538.757 | 35.151 |
| Te13 | 573.456 | Te13 | -538.879 | 34.577 |
| Te14 | 573.702 | Te13 | -538.879 | 34.823 |
| Te15 | 574.550 | Te3 | -539.307 | 35.244 |
| Te16 | 573.623 | Te13 | -538.879 | 34.745 |
| Te17 | 574.060 | Te17 | -538.971 | 35.088 |
| Te18 | 574.092 | Te18 | -539.087 | 35.005 |
| Te19 | 574.045 | Te7 | -538.757 | 35.287 |
| Te20 | 574.067 | Te23 | -538.946 | 35.121 |
| Te21 | 574.103 | Te17 | -538.971 | 35.131 |
| Te22 | 574.735 | Te22 | -539.266 | 35.469 |
| Te23 | 573.973 | Te23 | -538.946 | 35.027 |
| Te24 | 574.037 | Te7 | -538.757 | 35.279 |

### Al2Te3, a competing phase

Within 0.02 Å its space group is P21/c, and its cell of 40 atoms has these vectors in Å, which fix x, y and z: a₁ = (7.1516, 0.0000, 0.0532); a₂ = (0.0000, 13.3309, 0.0000); a₃ = (0.0636, 0.0000, 14.1685). Each atom's number in VASP's tables for this cell (a supercell has its own), its site and its fractional coordinates are:

(This output is printed above, under “Field gradients at the nuclei of Ta3Al5Te12N2, polymorph S1”.)

(This table is printed above, under “Field gradients at the nuclei of Ta3Al5Te12N2, polymorph S1”.)

The ground state in r²SCAN, on a 3×2×2 mesh, where the highest filled level is at 3.1389 and the lowest empty one at 5.3953 eV. Its core levels, by atom, are:

```
       N       E                     dE             d eps       ncg     rms          rms(c)
DAV:   8    -0.739945396511E+03   -0.11765E-05   -0.37947E-06  1664   0.818E-03
   1 F= -.73994540E+03 E0= -.73994540E+03  d E =-.226863E-16

the core state eigenenergies are
   1-  1s  -1527.9583  2s   -107.6429  2p    -68.5922
   2-  1s  -1527.9583  2s   -107.6429  2p    -68.5922
   3-  1s  -1527.9583  2s   -107.6429  2p    -68.5922
   4-  1s  -1527.9583  2s   -107.6429  2p    -68.5922
   5-  1s  -1527.9767  2s   -107.6519  2p    -68.6015
   6-  1s  -1527.9767  2s   -107.6519  2p    -68.6015
   7-  1s  -1527.9767  2s   -107.6519  2p    -68.6015
   8-  1s  -1527.9767  2s   -107.6519  2p    -68.6015
   9-  1s  -1527.9852  2s   -107.6650  2p    -68.6144
  10-  1s  -1527.9852  2s   -107.6650  2p    -68.6144
  11-  1s  -1527.9852  2s   -107.6650  2p    -68.6144
  12-  1s  -1527.9852  2s   -107.6650  2p    -68.6144
  13-  1s  -1527.9734  2s   -107.6493  2p    -68.5989
  14-  1s  -1527.9734  2s   -107.6493  2p    -68.5989
  15-  1s  -1527.9734  2s   -107.6493  2p    -68.5989
  16-  1s  -1527.9734  2s   -107.6493  2p    -68.5989
  17-  1s -31737.1125  2s  -4886.5227  2p  -4392.1425  3s   -977.2318  3p   -815.3321
       3d   -570.7152  4s   -164.4757  4p   -113.7666  4d    -39.2310
  18-  1s -31737.1125  2s  -4886.5227  2p  -4392.1425  3s   -977.2318  3p   -815.3321
       3d   -570.7152  4s   -164.4757  4p   -113.7666  4d    -39.2310
  19-  1s -31737.1125  2s  -4886.5227  2p  -4392.1425  3s   -977.2318  3p   -815.3321
       3d   -570.7152  4s   -164.4757  4p   -113.7666  4d    -39.2310
  20-  1s -31737.1125  2s  -4886.5227  2p  -4392.1425  3s   -977.2318  3p   -815.3321
       3d   -570.7152  4s   -164.4757  4p   -113.7666  4d    -39.2310
  21-  1s -31736.3138  2s  -4885.7234  2p  -4391.3434  3s   -976.4302  3p   -814.5305
       3d   -569.9139  4s   -163.6707  4p   -112.9616  4d    -38.4261
  22-  1s -31736.3138  2s  -4885.7234  2p  -4391.3434  3s   -976.4302  3p   -814.5305
       3d   -569.9139  4s   -163.6707  4p   -112.9616  4d    -38.4261
  23-  1s -31736.3138  2s  -4885.7234  2p  -4391.3434  3s   -976.4302  3p   -814.5305
       3d   -569.9139  4s   -163.6707  4p   -112.9616  4d    -38.4261
  24-  1s -31736.3138  2s  -4885.7234  2p  -4391.3434  3s   -976.4302  3p   -814.5305
       3d   -569.9139  4s   -163.6707  4p   -112.9616  4d    -38.4261
  25-  1s -31736.9831  2s  -4886.3930  2p  -4392.0128  3s   -977.1037  3p   -815.2040
       3d   -570.5869  4s   -164.3519  4p   -113.6436  4d    -39.1098
  26-  1s -31736.9831  2s  -4886.3930  2p  -4392.0128  3s   -977.1037  3p   -815.2040
       3d   -570.5869  4s   -164.3519  4p   -113.6436  4d    -39.1098
  27-  1s -31736.9831  2s  -4886.3930  2p  -4392.0128  3s   -977.1037  3p   -815.2040
       3d   -570.5869  4s   -164.3519  4p   -113.6436  4d    -39.1098
  28-  1s -31736.9831  2s  -4886.3930  2p  -4392.0128  3s   -977.1037  3p   -815.2040
       3d   -570.5869  4s   -164.3519  4p   -113.6436  4d    -39.1098
  29-  1s -31736.3446  2s  -4885.7532  2p  -4391.3734  3s   -976.4583  3p   -814.5586
       3d   -569.9421  4s   -163.6958  4p   -112.9863  4d    -38.4497
  30-  1s -31736.3446  2s  -4885.7532  2p  -4391.3734  3s   -976.4583  3p   -814.5586
       3d   -569.9421  4s   -163.6958  4p   -112.9863  4d    -38.4497
  31-  1s -31736.3446  2s  -4885.7532  2p  -4391.3734  3s   -976.4583  3p   -814.5586
       3d   -569.9421  4s   -163.6958  4p   -112.9863  4d    -38.4497
  32-  1s -31736.3446  2s  -4885.7532  2p  -4391.3734  3s   -976.4583  3p   -814.5586
       3d   -569.9421  4s   -163.6958  4p   -112.9863  4d    -38.4497
  33-  1s -31737.1302  2s  -4886.5415  2p  -4392.1611  3s   -977.2520  3p   -815.3523
       3d   -570.7354  4s   -164.4979  4p   -113.7889  4d    -39.2540
  34-  1s -31737.1302  2s  -4886.5415  2p  -4392.1611  3s   -977.2520  3p   -815.3523
       3d   -570.7354  4s   -164.4979  4p   -113.7889  4d    -39.2540
  35-  1s -31737.1302  2s  -4886.5415  2p  -4392.1611  3s   -977.2520  3p   -815.3523
       3d   -570.7354  4s   -164.4979  4p   -113.7889  4d    -39.2540
  36-  1s -31737.1302  2s  -4886.5415  2p  -4392.1611  3s   -977.2520  3p   -815.3523
       3d   -570.7354  4s   -164.4979  4p   -113.7889  4d    -39.2540
  37-  1s -31736.9906  2s  -4886.3985  2p  -4392.0185  3s   -977.1062  3p   -815.2066
       3d   -570.5897  4s   -164.3497  4p   -113.6409  4d    -39.1054
  38-  1s -31736.9906  2s  -4886.3985  2p  -4392.0185  3s   -977.1062  3p   -815.2066
       3d   -570.5897  4s   -164.3497  4p   -113.6409  4d    -39.1054
  39-  1s -31736.9906  2s  -4886.3985  2p  -4392.0185  3s   -977.1062  3p   -815.2066
       3d   -570.5897  4s   -164.3497  4p   -113.6409  4d    -39.1054
  40-  1s -31736.9906  2s  -4886.3985  2p  -4392.0185  3s   -977.1062  3p   -815.2066
       3d   -570.5897  4s   -164.3497  4p   -113.6409  4d    -39.1054
```

The ground state in LAK, on a 3×2×2 mesh, where the highest filled level is at 3.3724 and the lowest empty one at 5.6946 eV. Its core levels, by atom, are:

```
       N       E                     dE             d eps       ncg     rms          rms(c)
DAV:   8     0.676827430995E+03   -0.63044E-05   -0.26449E-05  2144   0.171E-02
   1 F= 0.67682743E+03 E0= 0.67682743E+03  d E =-.976257E-16

the core state eigenenergies are
   1-  1s  -1529.8428  2s   -109.1482  2p    -69.6936
   2-  1s  -1529.8428  2s   -109.1482  2p    -69.6935
   3-  1s  -1529.8428  2s   -109.1482  2p    -69.6935
   4-  1s  -1529.8428  2s   -109.1482  2p    -69.6936
   5-  1s  -1529.8750  2s   -109.1677  2p    -69.7135
   6-  1s  -1529.8750  2s   -109.1677  2p    -69.7135
   7-  1s  -1529.8750  2s   -109.1677  2p    -69.7135
   8-  1s  -1529.8750  2s   -109.1677  2p    -69.7135
   9-  1s  -1529.8686  2s   -109.1697  2p    -69.7151
  10-  1s  -1529.8686  2s   -109.1697  2p    -69.7151
  11-  1s  -1529.8686  2s   -109.1697  2p    -69.7151
  12-  1s  -1529.8686  2s   -109.1697  2p    -69.7151
  13-  1s  -1529.8723  2s   -109.1658  2p    -69.7116
  14-  1s  -1529.8723  2s   -109.1658  2p    -69.7116
  15-  1s  -1529.8723  2s   -109.1658  2p    -69.7116
  16-  1s  -1529.8723  2s   -109.1658  2p    -69.7116
  17-  1s -31760.6933  2s  -4899.7844  2p  -4406.4834  3s   -982.4334  3p   -820.6690
       3d   -576.6979  4s   -166.9600  4p   -116.1506  4d    -41.0998
  18-  1s -31760.6933  2s  -4899.7844  2p  -4406.4834  3s   -982.4334  3p   -820.6690
       3d   -576.6979  4s   -166.9600  4p   -116.1506  4d    -41.0998
  19-  1s -31760.6933  2s  -4899.7844  2p  -4406.4834  3s   -982.4334  3p   -820.6690
       3d   -576.6979  4s   -166.9600  4p   -116.1506  4d    -41.0998
  20-  1s -31760.6933  2s  -4899.7844  2p  -4406.4834  3s   -982.4334  3p   -820.6690
       3d   -576.6979  4s   -166.9600  4p   -116.1506  4d    -41.0998
  21-  1s -31759.8867  2s  -4898.9777  2p  -4405.6768  3s   -981.6242  3p   -819.8598
       3d   -575.8889  4s   -166.1469  4p   -115.3374  4d    -40.2872
  22-  1s -31759.8867  2s  -4898.9777  2p  -4405.6768  3s   -981.6242  3p   -819.8598
       3d   -575.8889  4s   -166.1469  4p   -115.3374  4d    -40.2872
  23-  1s -31759.8867  2s  -4898.9777  2p  -4405.6768  3s   -981.6242  3p   -819.8598
       3d   -575.8889  4s   -166.1469  4p   -115.3374  4d    -40.2872
  24-  1s -31759.8867  2s  -4898.9777  2p  -4405.6768  3s   -981.6242  3p   -819.8598
       3d   -575.8889  4s   -166.1469  4p   -115.3374  4d    -40.2872
  25-  1s -31760.5926  2s  -4899.6832  2p  -4406.3822  3s   -982.3327  3p   -820.5682
       3d   -576.5969  4s   -166.8612  4p   -116.0523  4d    -41.0019
  26-  1s -31760.5926  2s  -4899.6832  2p  -4406.3822  3s   -982.3327  3p   -820.5682
       3d   -576.5969  4s   -166.8612  4p   -116.0523  4d    -41.0019
  27-  1s -31760.5926  2s  -4899.6832  2p  -4406.3822  3s   -982.3327  3p   -820.5682
       3d   -576.5969  4s   -166.8612  4p   -116.0523  4d    -41.0019
  28-  1s -31760.5926  2s  -4899.6832  2p  -4406.3822  3s   -982.3327  3p   -820.5682
       3d   -576.5969  4s   -166.8612  4p   -116.0523  4d    -41.0019
  29-  1s -31759.9167  2s  -4899.0067  2p  -4405.7060  3s   -981.6516  3p   -819.8872
       3d   -575.9165  4s   -166.1713  4p   -115.3615  4d    -40.3103
  30-  1s -31759.9167  2s  -4899.0067  2p  -4405.7060  3s   -981.6516  3p   -819.8872
       3d   -575.9165  4s   -166.1713  4p   -115.3615  4d    -40.3103
  31-  1s -31759.9167  2s  -4899.0067  2p  -4405.7060  3s   -981.6516  3p   -819.8872
       3d   -575.9165  4s   -166.1713  4p   -115.3615  4d    -40.3103
  32-  1s -31759.9167  2s  -4899.0067  2p  -4405.7060  3s   -981.6516  3p   -819.8872
       3d   -575.9165  4s   -166.1713  4p   -115.3615  4d    -40.3103
  33-  1s -31760.7098  2s  -4899.8025  2p  -4406.5013  3s   -982.4535  3p   -820.6891
       3d   -576.7179  4s   -166.9833  4p   -116.1742  4d    -41.1246
  34-  1s -31760.7098  2s  -4899.8025  2p  -4406.5013  3s   -982.4535  3p   -820.6891
       3d   -576.7179  4s   -166.9833  4p   -116.1742  4d    -41.1245
  35-  1s -31760.7098  2s  -4899.8025  2p  -4406.5013  3s   -982.4535  3p   -820.6891
       3d   -576.7179  4s   -166.9833  4p   -116.1742  4d    -41.1245
  36-  1s -31760.7098  2s  -4899.8025  2p  -4406.5013  3s   -982.4535  3p   -820.6891
       3d   -576.7179  4s   -166.9833  4p   -116.1742  4d    -41.1246
  37-  1s -31760.6069  2s  -4899.6948  2p  -4406.3942  3s   -982.3408  3p   -820.5764
       3d   -576.6054  4s   -166.8633  4p   -116.0539  4d    -41.0012
  38-  1s -31760.6069  2s  -4899.6948  2p  -4406.3942  3s   -982.3408  3p   -820.5764
       3d   -576.6054  4s   -166.8633  4p   -116.0539  4d    -41.0012
  39-  1s -31760.6069  2s  -4899.6948  2p  -4406.3942  3s   -982.3408  3p   -820.5764
       3d   -576.6054  4s   -166.8633  4p   -116.0539  4d    -41.0012
  40-  1s -31760.6069  2s  -4899.6948  2p  -4406.3942  3s   -982.3408  3p   -820.5764
       3d   -576.6054  4s   -166.8633  4p   -116.0539  4d    -41.0012
```

A level's depth is the highest filled level less its own energy:

| Site | Shell | Depth in r²SCAN (eV) | Depth in LAK (eV) |
| --- | --- | --- | --- |
| Al1 | 2p | 71.731 | 73.066 |
| Al2 | 2p | 71.740 | 73.086 |
| Al3 | 2p | 71.753 | 73.088 |
| Al4 | 2p | 71.738 | 73.084 |
| Te1 | 3d | 573.854 | 580.070 |
| Te2 | 3d | 573.053 | 579.261 |
| Te3 | 3d | 573.726 | 579.969 |
| Te4 | 3d | 573.081 | 579.289 |
| Te5 | 3d | 573.874 | 580.090 |
| Te6 | 3d | 573.729 | 579.978 |

Its holes are made in a supercell of 80 atoms, in which a hole's images lie at least 14.3 Å away. The electron leaves the cell, whose charge a uniform background cancels.

The charge's images are screened by the electrons' permittivity, which r²SCAN gives, for independent particles and at zero frequency, as:

```
  frequency dependent      REAL DIELECTRIC FUNCTION (independent particle, no local field effects) density-density
     E(ev)        X           Y           Z          XY          YZ          ZX
  --------------------------------------------------------------------------------------------------------------
    0.000000    7.056917    6.993076    6.773950    0.000000    0.000000    0.033565
```

With it, Ewald's sum for a point charge in this supercell gives 0.214 eV, which the images have taken off the hole's energy and is added back.

A hole in Al4's 2p shell, on a 2×2×2 mesh. The settings with the hole are below, and then the last cycles without it and with it.

```
ENCUT = 450
LREAL = Auto
NBANDS = 204
ISMEAR = 0
SIGMA = 0.03
METAGGA = R2SCAN
ICORELEVEL = 2
CLNT = 1
CLN = 2
CLL = 1
CLZ = 1
NELECT = 384.0

       N       E                     dE             d eps       ncg     rms          rms(c)
DAV:  10    -0.147977027622E+04    0.41795E-04   -0.14280E-03  3568   0.605E-02    0.151E-01
DAV:  11    -0.147977020140E+04    0.74824E-04   -0.40016E-04  2912   0.431E-02
   1 F= -.14797702E+04 E0= -.14797702E+04  d E =-.888376E-17
the core state eigenenergies are
   1-  1s  -1527.7335  2s   -107.4104  2p    -68.3600

       N       E                     dE             d eps       ncg     rms          rms(c)
DAV:  11    -0.148451001896E+04   -0.10913E-02   -0.14329E-02  3456   0.190E-01    0.432E-01
DAV:  12    -0.148451000094E+04    0.18013E-04   -0.74240E-04  3520   0.615E-02
   1 F= -.14845100E+04 E0= -.14845100E+04  d E =-.132316E-10
```

VASP's list of core levels for the supercell without the hole has it at -68.3600 eV. So the hole adds (-1484.510) − (-1479.770) + (-68.360) + 0.214 = -72.886 eV to the level's depth.

A hole in Te2's 3d shell, on a 2×2×2 mesh. The settings with the hole are below, and then the last cycles without it and with it.

```
ENCUT = 450
LREAL = Auto
NBANDS = 204
ISMEAR = 0
SIGMA = 0.03
METAGGA = R2SCAN
ICORELEVEL = 2
CLNT = 2
CLN = 3
CLL = 2
CLZ = 1
NELECT = 384.0

       N       E                     dE             d eps       ncg     rms          rms(c)
DAV:   8    -0.147979761829E+04   -0.40830E-03   -0.35589E-03  3928   0.949E-02    0.374E-01
DAV:   9    -0.147979759301E+04    0.25277E-04   -0.69863E-05  1920   0.212E-02
   1 F= -.14797976E+04 E0= -.14797976E+04  d E =-.501190E-16
the core state eigenenergies are
  33-  1s -31736.0785  2s  -4885.4870  2p  -4391.1071  3s   -976.1919  3p   -814.2922
       3d   -569.6757  4s   -163.4293  4p   -112.7198  4d    -38.1833

       N       E                     dE             d eps       ncg     rms          rms(c)
DAV:  17    -0.144900641464E+04    0.14388E-03   -0.42394E-04  3080   0.497E-02    0.163E-01
DAV:  18    -0.144900637950E+04    0.35138E-04   -0.44843E-04  2856   0.395E-02
   1 F= -.14490064E+04 E0= -.14490064E+04  d E =-.534828E-18
```

VASP's list of core levels for the supercell without the hole has it at -569.6757 eV. So the hole adds (-1449.006) − (-1479.798) + (-569.676) + 0.214 = -538.671 eV to the level's depth.

A hole in Te5's 3d shell, on a 2×2×2 mesh. The settings with the hole are below, and then the last cycles without it and with it.

```
ENCUT = 450
LREAL = Auto
NBANDS = 204
ISMEAR = 0
SIGMA = 0.03
METAGGA = R2SCAN
ICORELEVEL = 2
CLNT = 2
CLN = 3
CLL = 2
CLZ = 1
NELECT = 384.0

       N       E                     dE             d eps       ncg     rms          rms(c)
DAV:   8    -0.147979721086E+04   -0.39052E-03   -0.29221E-03  3888   0.872E-02    0.383E-01
DAV:   9    -0.147979715045E+04    0.60403E-04   -0.64469E-05  1912   0.206E-02
   1 F= -.14797972E+04 E0= -.14797972E+04  d E =-.115896E-15
the core state eigenenergies are
  33-  1s -31736.8642  2s  -4886.2767  2p  -4391.8962  3s   -976.9890  3p   -815.0893
       3d   -570.4722  4s   -164.2381  4p   -113.5295  4d    -38.9955

       N       E                     dE             d eps       ncg     rms          rms(c)
DAV:  14    -0.144822842120E+04   -0.54611E-04   -0.87353E-04  3624   0.562E-02    0.122E-01
DAV:  15    -0.144822841225E+04    0.89444E-05   -0.13409E-04  2072   0.226E-02
   1 F= -.14482284E+04 E0= -.14482284E+04  d E =-.111952E-11
```

VASP's list of core levels for the supercell without the hole has it at -570.4722 eV. So the hole adds (-1448.228) − (-1479.797) + (-570.472) + 0.214 = -538.690 eV to the level's depth.

A hole in Te6's 3d shell, on a 2×2×2 mesh. The settings with the hole are below, and then the last cycles without it and with it.

```
ENCUT = 450
LREAL = Auto
NBANDS = 204
ISMEAR = 0
SIGMA = 0.03
METAGGA = R2SCAN
ICORELEVEL = 2
CLNT = 2
CLN = 3
CLL = 2
CLZ = 1
NELECT = 384.0

       N       E                     dE             d eps       ncg     rms          rms(c)
DAV:  10    -0.147979790923E+04    0.18572E-03   -0.11163E-03  3064   0.578E-02    0.545E-02
DAV:  11    -0.147979790673E+04    0.25005E-05   -0.27644E-04  2360   0.329E-02
   1 F= -.14797979E+04 E0= -.14797979E+04  d E =-.167456E-15
the core state eigenenergies are
  33-  1s -31736.7404  2s  -4886.1483  2p  -4391.7683  3s   -976.8559  3p   -814.9563
       3d   -570.3394  4s   -164.0993  4p   -113.3905  4d    -38.8549

       N       E                     dE             d eps       ncg     rms          rms(c)
DAV:  12    -0.144834477765E+04   -0.32124E-03   -0.51557E-03  3624   0.102E-01    0.385E-01
DAV:  13    -0.144834477654E+04    0.11186E-05   -0.55357E-04  3144   0.479E-02
   1 F= -.14483448E+04 E0= -.14483448E+04  d E =-.139933E-18
```

VASP's list of core levels for the supercell without the hole has it at -570.3394 eV. So the hole adds (-1448.345) − (-1479.798) + (-570.339) + 0.214 = -538.673 eV to the level's depth.

| Site | Depth (eV) | Hole taken from | What it adds (eV) | Sum (eV) |
| --- | --- | --- | --- | --- |
| Al1 | 71.731 | Al4 | -72.886 | -1.155 |
| Al2 | 71.740 | Al4 | -72.886 | -1.146 |
| Al3 | 71.753 | Al4 | -72.886 | -1.133 |
| Al4 | 71.738 | Al4 | -72.886 | -1.148 |
| Te1 | 573.854 | Te5 | -538.690 | 35.164 |
| Te2 | 573.053 | Te2 | -538.671 | 34.382 |
| Te3 | 573.726 | Te6 | -538.673 | 35.053 |
| Te4 | 573.081 | Te2 | -538.671 | 34.410 |
| Te5 | 573.874 | Te5 | -538.690 | 35.184 |
| Te6 | 573.729 | Te6 | -538.673 | 35.056 |

### TaTe3, a competing phase

Within 0.02 Å its space group is P21/m, and its cell of 16 atoms has these vectors in Å, which fix x, y and z: a₁ = (0.0000, -3.7089, 0.0000); a₂ = (-10.7423, 0.0000, 0.0680); a₃ = (3.2217, 0.0000, -11.1471). Each atom's number in VASP's tables for this cell (a supercell has its own), its site and its fractional coordinates are:

(This output is printed above, under “Field gradients at the nuclei of Ta3Al5Te12N2, polymorph S1”.)

(This table is printed above, under “Field gradients at the nuclei of Ta3Al5Te12N2, polymorph S1”.)

The ground state in r²SCAN, on a 9×4×3 mesh, where the Fermi level is at 7.5802 eV. Its core levels, by atom, are:

```
       N       E                     dE             d eps       ncg     rms          rms(c)
DAV:   9    -0.514763647115E+03    0.57847E-06   -0.15577E-05  6228   0.130E-02
   1 F= -.51476365E+03 E0= -.51475527E+03  d E =-.167529E-01

the core state eigenenergies are
   1-  1s -31733.7958  2s  -4883.1839  2p  -4388.8054  3s   -973.8830  3p   -811.9833
       3d   -567.3665  4s   -161.1129  4p   -110.4018  4d    -35.8530
   2-  1s -31733.7958  2s  -4883.1839  2p  -4388.8054  3s   -973.8830  3p   -811.9833
       3d   -567.3665  4s   -161.1129  4p   -110.4018  4d    -35.8530
   3-  1s -31733.8887  2s  -4883.2756  2p  -4388.8977  3s   -973.9712  3p   -812.0715
       3d   -567.4546  4s   -161.2012  4p   -110.4915  4d    -35.9444
   4-  1s -31733.8887  2s  -4883.2756  2p  -4388.8977  3s   -973.9712  3p   -812.0715
       3d   -567.4546  4s   -161.2012  4p   -110.4915  4d    -35.9444
   5-  1s -31733.4283  2s  -4882.8177  2p  -4388.4394  3s   -973.5148  3p   -811.6151
       3d   -566.9984  4s   -160.7438  4p   -110.0334  4d    -35.4861
   6-  1s -31733.4283  2s  -4882.8177  2p  -4388.4394  3s   -973.5148  3p   -811.6151
       3d   -566.9984  4s   -160.7438  4p   -110.0334  4d    -35.4861
   7-  1s -31733.3272  2s  -4882.7254  2p  -4388.3459  3s   -973.4348  3p   -811.5351
       3d   -566.9174  4s   -160.6835  4p   -109.9750  4d    -35.4352
   8-  1s -31733.3272  2s  -4882.7254  2p  -4388.3459  3s   -973.4348  3p   -811.5351
       3d   -566.9174  4s   -160.6835  4p   -109.9750  4d    -35.4352
   9-  1s -31733.5107  2s  -4882.9071  2p  -4388.5283  3s   -973.6076  3p   -811.7080
       3d   -567.0911  4s   -160.8427  4p   -110.1333  4d    -35.5912
  10-  1s -31733.5107  2s  -4882.9071  2p  -4388.5283  3s   -973.6076  3p   -811.7080
       3d   -567.0911  4s   -160.8427  4p   -110.1333  4d    -35.5912
  11-  1s -31733.3046  2s  -4882.7053  2p  -4388.3260  3s   -973.4102  3p   -811.5105
       3d   -566.8935  4s   -160.6507  4p   -109.9416  4d    -35.4015
  12-  1s -31733.3046  2s  -4882.7053  2p  -4388.3260  3s   -973.4102  3p   -811.5105
       3d   -566.8935  4s   -160.6507  4p   -109.9416  4d    -35.4015
  13-  1s -67522.8940  2s -11631.2815  2p -10199.8752  3s  -2673.8819  3p  -2246.7425
       3d  -1749.6201  4s   -547.0533  4p   -406.0452  4d   -225.0702  4f    -23.9493
  14-  1s -67522.8940  2s -11631.2815  2p -10199.8752  3s  -2673.8819  3p  -2246.7425
       3d  -1749.6201  4s   -547.0533  4p   -406.0452  4d   -225.0702  4f    -23.9493
  15-  1s -67522.8321  2s -11631.2180  2p -10199.8120  3s  -2673.8149  3p  -2246.6755
       3d  -1749.5536  4s   -546.9800  4p   -405.9713  4d   -224.9955  4f    -23.8711
  16-  1s -67522.8321  2s -11631.2180  2p -10199.8120  3s  -2673.8149  3p  -2246.6755
       3d  -1749.5536  4s   -546.9800  4p   -405.9713  4d   -224.9955  4f    -23.8711
```

The ground state in LAK, on a 9×4×3 mesh, where the Fermi level is at 7.9684 eV. Its core levels, by atom, are:

```
       N       E                     dE             d eps       ncg     rms          rms(c)
DAV:  12     0.547820512863E+03   -0.26036E-05   -0.36020E-06  4060   0.115E-02
   1 F= 0.54782051E+03 E0= 0.54782828E+03  d E =-.155311E-01

the core state eigenenergies are
   1-  1s -31757.2117  2s  -4896.2882  2p  -4402.9878  3s   -978.9371  3p   -817.1726
       3d   -573.2008  4s   -163.4657  4p   -112.6563  4d    -37.5985
   2-  1s -31757.2117  2s  -4896.2882  2p  -4402.9878  3s   -978.9371  3p   -817.1726
       3d   -573.2008  4s   -163.4657  4p   -112.6563  4d    -37.5985
   3-  1s -31757.2665  2s  -4896.3432  2p  -4403.0430  3s   -978.9913  3p   -817.2267
       3d   -573.2545  4s   -163.5233  4p   -112.7168  4d    -37.6643
   4-  1s -31757.2665  2s  -4896.3432  2p  -4403.0430  3s   -978.9913  3p   -817.2267
       3d   -573.2545  4s   -163.5233  4p   -112.7168  4d    -37.6643
   5-  1s -31756.8326  2s  -4895.9103  2p  -4402.6100  3s   -978.5574  3p   -816.7929
       3d   -572.8211  4s   -163.0851  4p   -112.2771  4d    -37.2216
   6-  1s -31756.8326  2s  -4895.9103  2p  -4402.6100  3s   -978.5574  3p   -816.7929
       3d   -572.8211  4s   -163.0851  4p   -112.2771  4d    -37.2216
   7-  1s -31756.7219  2s  -4895.8094  2p  -4402.5078  3s   -978.4698  3p   -816.7053
       3d   -572.7325  4s   -163.0201  4p   -112.2139  4d    -37.1661
   8-  1s -31756.7219  2s  -4895.8094  2p  -4402.5078  3s   -978.4698  3p   -816.7053
       3d   -572.7325  4s   -163.0201  4p   -112.2139  4d    -37.1661
   9-  1s -31756.9190  2s  -4896.0055  2p  -4402.7046  3s   -978.6585  3p   -816.8940
       3d   -572.9218  4s   -163.1969  4p   -112.3908  4d    -37.3411
  10-  1s -31756.9190  2s  -4896.0055  2p  -4402.7046  3s   -978.6585  3p   -816.8940
       3d   -572.9218  4s   -163.1969  4p   -112.3908  4d    -37.3411
  11-  1s -31756.6897  2s  -4895.7809  2p  -4402.4795  3s   -978.4389  3p   -816.6744
       3d   -572.7020  4s   -162.9849  4p   -112.1792  4d    -37.1338
  12-  1s -31756.6897  2s  -4895.7809  2p  -4402.4795  3s   -978.4389  3p   -816.6744
       3d   -572.7020  4s   -162.9849  4p   -112.1792  4d    -37.1338
  13-  1s -67555.2008  2s -11650.9184  2p -10221.3253  3s  -2682.2992  3p  -2255.6224
       3d  -1759.7802  4s   -551.0104  4p   -409.9718  4d   -228.9434  4f    -26.8140
  14-  1s -67555.2008  2s -11650.9184  2p -10221.3253  3s  -2682.2992  3p  -2255.6224
       3d  -1759.7802  4s   -551.0104  4p   -409.9718  4d   -228.9434  4f    -26.8140
  15-  1s -67555.1330  2s -11650.8484  2p -10221.2556  3s  -2682.2254  3p  -2255.5485
       3d  -1759.7069  4s   -550.9297  4p   -409.8904  4d   -228.8613  4f    -26.7288
  16-  1s -67555.1330  2s -11650.8484  2p -10221.2556  3s  -2682.2254  3p  -2255.5485
       3d  -1759.7069  4s   -550.9297  4p   -409.8904  4d   -228.8613  4f    -26.7288
```

A level's depth is the Fermi level less its own energy:

| Site | Shell | Depth in r²SCAN (eV) | Depth in LAK (eV) |
| --- | --- | --- | --- |
| Te1 | 3d | 574.947 | 581.169 |
| Te2 | 3d | 575.035 | 581.223 |
| Te3 | 3d | 574.579 | 580.789 |
| Te4 | 3d | 574.498 | 580.701 |
| Te5 | 3d | 574.671 | 580.890 |
| Te6 | 3d | 574.474 | 580.670 |
| Ta1 | 4f | 31.529 | 34.782 |
| Ta2 | 4f | 31.451 | 34.697 |

Its holes are made in a supercell of 48 atoms, in which a hole's images lie at least 11.1 Å away. It has no gap, so the electron stays in the cell, at the Fermi level.

A hole in Te1's 3d shell, on a 3×3×3 mesh. The settings with the hole are below, and then the last cycles without it and with it.

```
ENCUT = 450
LREAL = Auto
NBANDS = 196
ISMEAR = 0
SIGMA = 0.1
METAGGA = R2SCAN
ICORELEVEL = 2
CLNT = 1
CLN = 3
CLL = 2
CLZ = 1
NELECT = 349.0

       N       E                     dE             d eps       ncg     rms          rms(c)
DAV:   6    -0.151388661012E+04   -0.27135E-04   -0.52356E-04  6336   0.602E-02    0.105E-01
DAV:   7    -0.151388661056E+04   -0.44081E-06   -0.11425E-04  3984   0.357E-02
   1 F= -.15138866E+04 E0= -.15138599E+04  d E =-.534648E-01
the core state eigenenergies are
   1-  1s -31734.6103  2s  -4883.9990  2p  -4389.6204  3s   -974.6988  3p   -812.7991
       3d   -568.1822  4s   -161.9300  4p   -111.2191  4d    -36.6707

       N       E                     dE             d eps       ncg     rms          rms(c)
DAV:  10    -0.147838868934E+04    0.22734E-03   -0.14623E-03  6856   0.751E-02    0.104E-01
DAV:  11    -0.147838871766E+04   -0.28323E-04   -0.23302E-04  5496   0.320E-02
   1 F= -.14783887E+04 E0= -.14783679E+04  d E =-.415901E-01
```

VASP's list of core levels for the supercell without the hole has it at -568.1822 eV, and that run has its Fermi level at 6.7661 eV. So the hole adds (-1478.368) − (-1513.860) + (-568.182) − (6.766) = -539.456 eV to the level's depth.

A hole in Te5's 3d shell, on a 3×3×3 mesh. The settings with the hole are below, and then the last cycles without it and with it.

```
ENCUT = 450
LREAL = Auto
NBANDS = 196
ISMEAR = 0
SIGMA = 0.1
METAGGA = R2SCAN
ICORELEVEL = 2
CLNT = 1
CLN = 3
CLL = 2
CLZ = 1
NELECT = 349.0

       N       E                     dE             d eps       ncg     rms          rms(c)
DAV:   6    -0.151388517082E+04   -0.18798E-04   -0.59141E-04  6320   0.518E-02    0.111E-01
DAV:   7    -0.151388517391E+04   -0.30869E-05   -0.95953E-05  3672   0.261E-02
   1 F= -.15138852E+04 E0= -.15138584E+04  d E =-.534672E-01
the core state eigenenergies are
   1-  1s -31734.3267  2s  -4883.7233  2p  -4389.3444  3s   -974.4242  3p   -812.5245
       3d   -567.9076  4s   -161.6598  4p   -110.9506  4d    -36.4087

       N       E                     dE             d eps       ncg     rms          rms(c)
DAV:  12    -0.147876782451E+04   -0.59400E-04   -0.42341E-04  5944   0.453E-02    0.684E-02
DAV:  13    -0.147876782824E+04   -0.37291E-05   -0.10362E-04  4168   0.226E-02
   1 F= -.14787678E+04 E0= -.14787479E+04  d E =-.398074E-01
```

VASP's list of core levels for the supercell without the hole has it at -567.9076 eV, and that run has its Fermi level at 6.7661 eV. So the hole adds (-1478.748) − (-1513.858) + (-567.908) − (6.766) = -539.563 eV to the level's depth.

A hole in Ta2's 4f shell, on a 3×3×3 mesh. The settings with the hole are below, and then the last cycles without it and with it.

```
ENCUT = 450
LREAL = Auto
NBANDS = 197
ISMEAR = 0
SIGMA = 0.1
NELECT = 351.0
METAGGA = R2SCAN
ICORELEVEL = 2
CLNT = 2
CLN = 4
CLL = 3
CLZ = 1

       N       E                     dE             d eps       ncg     rms          rms(c)
DAV:  17    -0.151635310837E+04    0.21542E-03   -0.56241E-04  6616   0.394E-02    0.337E-01
DAV:  18    -0.151635311613E+04   -0.77543E-05   -0.48891E-05  3600   0.159E-02
   1 F= -.15163531E+04 E0= -.15163264E+04  d E =-.534809E-01
the core state eigenenergies are
  37-  1s -67523.6381  2s -11632.0176  2p -10200.6122  3s  -2674.6062  3p  -2247.4668
       3d  -1750.3459  4s   -547.7586  4p   -406.7486  4d   -225.7711  4f    -24.6406

       N       E                     dE             d eps       ncg     rms          rms(c)
DAV:  18    -0.170949561013E+04   -0.14690E-03   -0.14544E-03  5808   0.737E-02    0.582E-01
DAV:  19    -0.170949562926E+04   -0.19136E-04   -0.11639E-04  4568   0.181E-02
   1 F= -.17094956E+04 E0= -.17094763E+04  d E =-.385679E-01
```

VASP's list of core levels for the supercell without the hole has it at -24.6406 eV, and that run has its Fermi level at 6.8342 eV. So the hole adds (-1709.476) − (-1516.326) + (-24.641) − (6.834) = -224.625 eV to the level's depth.

| Site | Depth (eV) | Hole taken from | What it adds (eV) | Sum (eV) |
| --- | --- | --- | --- | --- |
| Te1 | 574.947 | Te1 | -539.456 | 35.490 |
| Te2 | 575.035 | Te5 | -539.563 | 35.472 |
| Te3 | 574.579 | Te1 | -539.456 | 35.122 |
| Te4 | 574.498 | Te1 | -539.456 | 35.041 |
| Te5 | 574.671 | Te5 | -539.563 | 35.108 |
| Te6 | 574.474 | Te5 | -539.563 | 34.910 |
| Ta1 | 31.529 | Ta2 | -224.625 | -193.095 |
| Ta2 | 31.451 | Ta2 | -224.625 | -193.173 |

### TaTe2, a competing phase

Within 0.02 Å its space group is C2/m, and its cell of 27 atoms has these vectors in Å, which fix x, y and z: a₁ = (7.5369, -5.4768, -0.0455); a₂ = (7.5369, 5.4768, -0.0455); a₃ = (-3.3632, 0.0000, 8.8171). Each atom's number in VASP's tables for this cell (a supercell has its own), its site and its fractional coordinates are:

(This output is printed above, under “Field gradients at the nuclei of Ta3Al5Te12N2, polymorph S1”.)

(This table is printed above, under “Field gradients at the nuclei of Ta3Al5Te12N2, polymorph S1”.)

The ground state in r²SCAN, on a 4×4×4 mesh, where the Fermi level is at 7.4596 eV. Its core levels, by atom, are:

```
       N       E                     dE             d eps       ncg     rms          rms(c)
DAV:  10    -0.928764674476E+03   -0.15202E-05   -0.37476E-05  7968   0.163E-02
   1 F= -.92876467E+03 E0= -.92874246E+03  d E =-.444357E-01

the core state eigenenergies are
   1-  1s -31733.2370  2s  -4882.6320  2p  -4388.2532  3s   -973.3303  3p   -811.4307
       3d   -566.8143  4s   -160.5582  4p   -109.8473  4d    -35.3016
   2-  1s -31733.2370  2s  -4882.6320  2p  -4388.2532  3s   -973.3303  3p   -811.4307
       3d   -566.8143  4s   -160.5582  4p   -109.8473  4d    -35.3016
   3-  1s -31733.2370  2s  -4882.6320  2p  -4388.2532  3s   -973.3303  3p   -811.4307
       3d   -566.8143  4s   -160.5582  4p   -109.8473  4d    -35.3016
   4-  1s -31733.2370  2s  -4882.6320  2p  -4388.2532  3s   -973.3303  3p   -811.4307
       3d   -566.8143  4s   -160.5582  4p   -109.8473  4d    -35.3016
   5-  1s -31733.2674  2s  -4882.6633  2p  -4388.2843  3s   -973.3643  3p   -811.4647
       3d   -566.8480  4s   -160.5971  4p   -109.8868  4d    -35.3427
   6-  1s -31733.2674  2s  -4882.6633  2p  -4388.2843  3s   -973.3643  3p   -811.4647
       3d   -566.8480  4s   -160.5971  4p   -109.8868  4d    -35.3427
   7-  1s -31733.2462  2s  -4882.6517  2p  -4388.2710  3s   -973.3759  3p   -811.4761
       3d   -566.8569  4s   -160.6508  4p   -109.9453  4d    -35.4155
   8-  1s -31733.2462  2s  -4882.6517  2p  -4388.2710  3s   -973.3759  3p   -811.4761
       3d   -566.8569  4s   -160.6508  4p   -109.9453  4d    -35.4155
   9-  1s -31733.2462  2s  -4882.6517  2p  -4388.2710  3s   -973.3759  3p   -811.4761
       3d   -566.8569  4s   -160.6508  4p   -109.9453  4d    -35.4155
  10-  1s -31733.2995  2s  -4882.7042  2p  -4388.3237  3s   -973.4247  3p   -811.5249
       3d   -566.9061  4s   -160.6930  4p   -109.9869  4d    -35.4555
  11-  1s -31733.2995  2s  -4882.7042  2p  -4388.3237  3s   -973.4247  3p   -811.5249
       3d   -566.9061  4s   -160.6930  4p   -109.9869  4d    -35.4555
  12-  1s -31733.2857  2s  -4882.6883  2p  -4388.3082  3s   -973.4049  3p   -811.5051
       3d   -566.8868  4s   -160.6660  4p   -109.9590  4d    -35.4249
  13-  1s -31733.2857  2s  -4882.6883  2p  -4388.3082  3s   -973.4049  3p   -811.5051
       3d   -566.8868  4s   -160.6660  4p   -109.9590  4d    -35.4249
  14-  1s -31733.2857  2s  -4882.6883  2p  -4388.3082  3s   -973.4049  3p   -811.5051
       3d   -566.8868  4s   -160.6660  4p   -109.9590  4d    -35.4249
  15-  1s -31733.2857  2s  -4882.6883  2p  -4388.3082  3s   -973.4049  3p   -811.5051
       3d   -566.8868  4s   -160.6660  4p   -109.9590  4d    -35.4249
  16-  1s -31733.1327  2s  -4882.5410  2p  -4388.1602  3s   -973.2650  3p   -811.3652
       3d   -566.7462  4s   -160.5388  4p   -109.8333  4d    -35.3041
  17-  1s -31733.1327  2s  -4882.5410  2p  -4388.1602  3s   -973.2650  3p   -811.3652
       3d   -566.7462  4s   -160.5388  4p   -109.8333  4d    -35.3041
  18-  1s -31733.2462  2s  -4882.6517  2p  -4388.2710  3s   -973.3759  3p   -811.4761
       3d   -566.8569  4s   -160.6508  4p   -109.9453  4d    -35.4155
  19-  1s -67522.3242  2s -11630.7229  2p -10199.3155  3s  -2673.3390  3p  -2246.1997
       3d  -1749.0755  4s   -546.5354  4p   -405.5300  4d   -224.5583  4f    -23.4495
  20-  1s -67522.3242  2s -11630.7229  2p -10199.3155  3s  -2673.3390  3p  -2246.1997
       3d  -1749.0755  4s   -546.5354  4p   -405.5300  4d   -224.5583  4f    -23.4495
  21-  1s -67522.3242  2s -11630.7229  2p -10199.3155  3s  -2673.3390  3p  -2246.1997
       3d  -1749.0755  4s   -546.5354  4p   -405.5300  4d   -224.5583  4f    -23.4495
  22-  1s -67522.3242  2s -11630.7229  2p -10199.3155  3s  -2673.3390  3p  -2246.1997
       3d  -1749.0755  4s   -546.5354  4p   -405.5300  4d   -224.5583  4f    -23.4495
  23-  1s -67522.5467  2s -11630.9488  2p -10199.5413  3s  -2673.5653  3p  -2246.4260
       3d  -1749.3019  4s   -546.7628  4p   -405.7576  4d   -224.7863  4f    -23.6768
  24-  1s -67522.5467  2s -11630.9488  2p -10199.5413  3s  -2673.5653  3p  -2246.4260
       3d  -1749.3019  4s   -546.7628  4p   -405.7576  4d   -224.7863  4f    -23.6768
  25-  1s -67522.2164  2s -11630.6025  2p -10199.1959  3s  -2673.2096  3p  -2246.0702
       3d  -1748.9468  4s   -546.3890  4p   -405.3814  4d   -224.4070  4f    -23.2919
  26-  1s -67522.2164  2s -11630.6025  2p -10199.1959  3s  -2673.2096  3p  -2246.0702
       3d  -1748.9468  4s   -546.3890  4p   -405.3814  4d   -224.4070  4f    -23.2919
  27-  1s -67522.3415  2s -11630.7248  2p -10199.3186  3s  -2673.3260  3p  -2246.1866
       3d  -1749.0640  4s   -546.4938  4p   -405.4850  4d   -224.5091  4f    -23.3886
```

The ground state in LAK, on a 4×4×4 mesh, where the Fermi level is at 7.8316 eV. Its core levels, by atom, are:

```
       N       E                     dE             d eps       ncg     rms          rms(c)
DAV:  11     0.953628469816E+03   -0.22046E-05   -0.79248E-06  4776   0.108E-02
   1 F= 0.95362847E+03 E0= 0.95365107E+03  d E =-.451939E-01

the core state eigenenergies are
   1-  1s -31756.6398  2s  -4895.7238  2p  -4402.4231  3s   -978.3729  3p   -816.6085
       3d   -572.6369  4s   -162.9021  4p   -112.0935  4d    -37.0393
   2-  1s -31756.6398  2s  -4895.7238  2p  -4402.4231  3s   -978.3729  3p   -816.6085
       3d   -572.6369  4s   -162.9021  4p   -112.0935  4d    -37.0393
   3-  1s -31756.6398  2s  -4895.7238  2p  -4402.4231  3s   -978.3729  3p   -816.6085
       3d   -572.6369  4s   -162.9021  4p   -112.0935  4d    -37.0393
   4-  1s -31756.6398  2s  -4895.7238  2p  -4402.4231  3s   -978.3729  3p   -816.6085
       3d   -572.6369  4s   -162.9021  4p   -112.0935  4d    -37.0393
   5-  1s -31756.6714  2s  -4895.7562  2p  -4402.4553  3s   -978.4081  3p   -816.6436
       3d   -572.6718  4s   -162.9422  4p   -112.1340  4d    -37.0810
   6-  1s -31756.6714  2s  -4895.7562  2p  -4402.4553  3s   -978.4081  3p   -816.6436
       3d   -572.6718  4s   -162.9422  4p   -112.1340  4d    -37.0810
   7-  1s -31756.6691  2s  -4895.7631  2p  -4402.4604  3s   -978.4372  3p   -816.6726
       3d   -572.6985  4s   -163.0118  4p   -112.2075  4d    -37.1650
   8-  1s -31756.6691  2s  -4895.7631  2p  -4402.4604  3s   -978.4372  3p   -816.6726
       3d   -572.6985  4s   -163.0118  4p   -112.2075  4d    -37.1650
   9-  1s -31756.6691  2s  -4895.7631  2p  -4402.4604  3s   -978.4372  3p   -816.6726
       3d   -572.6985  4s   -163.0118  4p   -112.2075  4d    -37.1650
  10-  1s -31756.7309  2s  -4895.8239  2p  -4402.5215  3s   -978.4941  3p   -816.7296
       3d   -572.7558  4s   -163.0618  4p   -112.2570  4d    -37.2132
  11-  1s -31756.7309  2s  -4895.8239  2p  -4402.5215  3s   -978.4941  3p   -816.7296
       3d   -572.7558  4s   -163.0618  4p   -112.2570  4d    -37.2132
  12-  1s -31756.7179  2s  -4895.8086  2p  -4402.5066  3s   -978.4747  3p   -816.7101
       3d   -572.7368  4s   -163.0347  4p   -112.2290  4d    -37.1825
  13-  1s -31756.7179  2s  -4895.8086  2p  -4402.5066  3s   -978.4747  3p   -816.7101
       3d   -572.7368  4s   -163.0347  4p   -112.2290  4d    -37.1825
  14-  1s -31756.7179  2s  -4895.8086  2p  -4402.5066  3s   -978.4747  3p   -816.7101
       3d   -572.7368  4s   -163.0347  4p   -112.2290  4d    -37.1825
  15-  1s -31756.7179  2s  -4895.8086  2p  -4402.5066  3s   -978.4747  3p   -816.7101
       3d   -572.7368  4s   -163.0347  4p   -112.2290  4d    -37.1825
  16-  1s -31756.5532  2s  -4895.6498  2p  -4402.3471  3s   -978.3235  3p   -816.5590
       3d   -572.5850  4s   -162.8971  4p   -112.0930  4d    -37.0529
  17-  1s -31756.5532  2s  -4895.6498  2p  -4402.3471  3s   -978.3235  3p   -816.5590
       3d   -572.5850  4s   -162.8971  4p   -112.0930  4d    -37.0529
  18-  1s -31756.6691  2s  -4895.7631  2p  -4402.4604  3s   -978.4372  3p   -816.6726
       3d   -572.6985  4s   -163.0118  4p   -112.2075  4d    -37.1650
  19-  1s -67554.6179  2s -11650.3480  2p -10220.7536  3s  -2681.7456  3p  -2255.0689
       3d  -1759.2247  4s   -550.4831  4p   -409.4473  4d   -228.4227  4f    -26.3069
  20-  1s -67554.6179  2s -11650.3480  2p -10220.7536  3s  -2681.7456  3p  -2255.0689
       3d  -1759.2247  4s   -550.4831  4p   -409.4473  4d   -228.4227  4f    -26.3069
  21-  1s -67554.6179  2s -11650.3480  2p -10220.7536  3s  -2681.7456  3p  -2255.0689
       3d  -1759.2247  4s   -550.4831  4p   -409.4473  4d   -228.4227  4f    -26.3069
  22-  1s -67554.6179  2s -11650.3480  2p -10220.7536  3s  -2681.7456  3p  -2255.0689
       3d  -1759.2247  4s   -550.4831  4p   -409.4473  4d   -228.4227  4f    -26.3069
  23-  1s -67554.8408  2s -11650.5737  2p -10220.9793  3s  -2681.9714  3p  -2255.2946
       3d  -1759.4505  4s   -550.7092  4p   -409.6736  4d   -228.6494  4f    -26.5335
  24-  1s -67554.8408  2s -11650.5737  2p -10220.9793  3s  -2681.9714  3p  -2255.2946
       3d  -1759.4505  4s   -550.7092  4p   -409.6736  4d   -228.6494  4f    -26.5335
  25-  1s -67554.5235  2s -11650.2403  2p -10220.6467  3s  -2681.6276  3p  -2254.9508
       3d  -1759.1077  4s   -550.3462  4p   -409.3080  4d   -228.2801  4f    -26.1562
  26-  1s -67554.5235  2s -11650.2403  2p -10220.6467  3s  -2681.6276  3p  -2254.9508
       3d  -1759.1077  4s   -550.3462  4p   -409.3080  4d   -228.2801  4f    -26.1562
  27-  1s -67554.6476  2s -11650.3627  2p -10220.7695  3s  -2681.7451  3p  -2255.0683
       3d  -1759.2260  4s   -550.4536  4p   -409.4143  4d   -228.3851  4f    -26.2562
```

A level's depth is the Fermi level less its own energy:

| Site | Shell | Depth in r²SCAN (eV) | Depth in LAK (eV) |
| --- | --- | --- | --- |
| Te1 | 3d | 574.274 | 580.468 |
| Te2 | 3d | 574.308 | 580.503 |
| Te3 | 3d | 574.317 | 580.530 |
| Te4 | 3d | 574.366 | 580.587 |
| Te5 | 3d | 574.346 | 580.568 |
| Te6 | 3d | 574.206 | 580.417 |
| Ta1 | 4f | 30.909 | 34.138 |
| Ta2 | 4f | 31.136 | 34.365 |
| Ta3 | 4f | 30.752 | 33.988 |
| Ta4 | 4f | 30.848 | 34.088 |

Its holes are made in a supercell of 54 atoms, in which a hole's images lie at least 11.0 Å away. It has no gap, so the electron stays in the cell, at the Fermi level.

A hole in Te2's 3d shell, on a 4×4×3 mesh. The settings with the hole are below, and then the last cycles without it and with it.

```
ENCUT = 450
LREAL = Auto
NBANDS = 232
ISMEAR = 0
SIGMA = 0.1
METAGGA = R2SCAN
ICORELEVEL = 2
CLNT = 1
CLN = 3
CLL = 2
CLZ = 1
NELECT = 415.0

       N       E                     dE             d eps       ncg     rms          rms(c)
DAV:   7    -0.181220636942E+04    0.35450E-03   -0.24955E-03  9920   0.107E-01    0.983E-02
DAV:   8    -0.181220638412E+04   -0.14704E-04   -0.47672E-04  8064   0.454E-02
   1 F= -.18122064E+04 E0= -.18121678E+04  d E =-.770928E-01
the core state eigenenergies are
   1-  1s -31734.3899  2s  -4883.7859  2p  -4389.4069  3s   -974.4871  3p   -812.5874
       3d   -567.9707  4s   -161.7203  4p   -111.0100  4d    -36.4660

       N       E                     dE             d eps       ncg     rms          rms(c)
DAV:  11    -0.177741751406E+04   -0.75611E-04   -0.11848E-03  8624   0.691E-02    0.686E-02
DAV:  12    -0.177741752480E+04   -0.10740E-04   -0.20157E-04  6696   0.277E-02
   1 F= -.17774175E+04 E0= -.17773816E+04  d E =-.718840E-01
```

VASP's list of core levels for the supercell without the hole has it at -567.9707 eV, and that run has its Fermi level at 6.3410 eV. So the hole adds (-1777.382) − (-1812.168) + (-567.971) − (6.341) = -539.525 eV to the level's depth.

The hole in Ta2 gave nothing, since the electrons didn't settle.

A hole in Ta4's 4f shell, on a 4×4×3 mesh. The settings with the hole are below, and then the last cycles without it and with it.

```
ENCUT = 450
LREAL = Auto
NBANDS = 233
ISMEAR = 0
SIGMA = 0.1
NELECT = 417.0
METAGGA = R2SCAN
ICORELEVEL = 2
CLNT = 2
CLN = 4
CLL = 3
CLZ = 1

       N       E                     dE             d eps       ncg     rms          rms(c)
DAV:   8    -0.181467613565E+04   -0.68113E-04   -0.88674E-04  9296   0.562E-02    0.771E-02
DAV:   9    -0.181467609779E+04    0.37865E-04   -0.24656E-04  7368   0.355E-02
   1 F= -.18146761E+04 E0= -.18146376E+04  d E =-.770792E-01
the core state eigenenergies are
  37-  1s -67523.4314  2s -11631.8101  2p -10200.4042  3s  -2674.4051  3p  -2247.2657
       3d  -1750.1438  4s   -547.5635  4p   -406.5538  4d   -225.5767  4f    -24.4515

       N       E                     dE             d eps       ncg     rms          rms(c)
DAV:  27    -0.200840907844E+04    0.94876E-04   -0.20794E-04  7200   0.288E-02    0.621E-01
DAV:  28    -0.200840907353E+04    0.49054E-05   -0.15724E-04  6520   0.209E-02
   1 F= -.20084091E+04 E0= -.20083729E+04  d E =-.723832E-01
```

VASP's list of core levels for the supercell without the hole has it at -24.4515 eV, and that run has its Fermi level at 6.4036 eV. So the hole adds (-2008.373) − (-1814.638) + (-24.451) − (6.404) = -224.590 eV to the level's depth.

| Site | Depth (eV) | Hole taken from | What it adds (eV) | Sum (eV) |
| --- | --- | --- | --- | --- |
| Te1 | 574.274 | Te2 | -539.525 | 34.748 |
| Te2 | 574.308 | Te2 | -539.525 | 34.782 |
| Te3 | 574.317 | Te2 | -539.525 | 34.791 |
| Te4 | 574.366 | Te2 | -539.525 | 34.840 |
| Te5 | 574.346 | Te2 | -539.525 | 34.821 |
| Te6 | 574.206 | Te2 | -539.525 | 34.680 |
| Ta1 | 30.909 | Ta4 | -224.590 | -193.681 |
| Ta2 | 31.136 | Ta4 | -224.590 | -193.454 |
| Ta3 | 30.752 | Ta4 | -224.590 | -193.839 |
| Ta4 | 30.848 | Ta4 | -224.590 | -193.742 |

### AlN, a competing phase

Within 0.02 Å its space group is P63mc, and its cell of 4 atoms has these vectors in Å, which fix x, y and z: a₁ = (3.1020, 0.0000, 0.0000); a₂ = (-1.5510, 2.6864, 0.0000); a₃ = (0.0000, 0.0000, 4.9678). Each atom's number in VASP's tables for this cell (a supercell has its own), its site and its fractional coordinates are:

```
  1 N1    0.66667 0.33333 0.88091
  2 N1    0.33333 0.66667 0.38091
  3 Al1   0.66667 0.33333 0.49909
  4 Al1   0.33333 0.66667 0.99909
```

| Site | Atoms in the cell | Neighbours (within 1.2 times either atom's nearest, as they are or scaled by covalent radii, with no atom but hydrogen between; a cation among anions lists only those) |
| --- | --- | --- |
| N1 | 2 | 4 Al at 1.88–1.90 Å |
| Al1 | 2 | 4 N at 1.88–1.90 Å |

The ground state in r²SCAN, on a 9×9×5 mesh, where the highest filled level is at 5.6593 and the lowest empty one at 10.5952 eV. Its core levels, by atom, are:

```
       N       E                     dE             d eps       ncg     rms          rms(c)
DAV:   7    -0.384040220484E+02   -0.62816E-06   -0.49336E-07  1272   0.995E-03
   1 F= -.38404022E+02 E0= -.38404022E+02  d E =-.967736E-25

the core state eigenenergies are
   1-  1s   -378.9636
   2-  1s   -378.9636
   3-  1s  -1522.0464  2s   -101.9177  2p    -62.8661
   4-  1s  -1522.0464  2s   -101.9177  2p    -62.8661
```

The ground state in LAK, on a 9×9×5 mesh, where the highest filled level is at 5.7361 and the lowest empty one at 11.1588 eV. Its core levels, by atom, are:

```
       N       E                     dE             d eps       ncg     rms          rms(c)
DAV:   8    -0.286433011274E+02   -0.13222E-06   -0.13173E-06  1544   0.967E-03
   1 F= -.28643301E+02 E0= -.28643301E+02  d E =-.211844E-21

the core state eigenenergies are
   1-  1s   -379.3215
   2-  1s   -379.3215
   3-  1s  -1524.2637  2s   -103.6980  2p    -64.2480
   4-  1s  -1524.2637  2s   -103.6980  2p    -64.2480
```

A level's depth is the highest filled level less its own energy:

| Site | Shell | Depth in r²SCAN (eV) | Depth in LAK (eV) |
| --- | --- | --- | --- |
| N1 | 1s | 384.623 | 385.058 |
| Al1 | 2p | 68.525 | 69.984 |

Its holes are made in a supercell of 64 atoms, in which a hole's images lie at least 9.6 Å away. The electron leaves the cell, whose charge a uniform background cancels.

The charge's images are screened by the electrons' permittivity, which r²SCAN gives, for independent particles and at zero frequency, as:

```
  frequency dependent      REAL DIELECTRIC FUNCTION (independent particle, no local field effects) density-density
     E(ev)        X           Y           Z
  ------------------------------------------------
    0.000000    4.107125    4.107125    4.271210
```

Only the diagonal is shown and used.

With it, Ewald's sum for a point charge in this supercell gives 0.573 eV, which the images have taken off the hole's energy and is added back.

A hole in N1's 1s shell, on a 3×2×2 mesh. The settings with the hole are below, and then the last cycles without it and with it.

```
ENCUT = 450
LREAL = Auto
NBANDS = 138
ISMEAR = 0
SIGMA = 0.03
METAGGA = R2SCAN
ICORELEVEL = 2
CLNT = 1
CLN = 1
CLL = 0
CLZ = 1
NELECT = 256.0

       N       E                     dE             d eps       ncg     rms          rms(c)
DAV:   9    -0.615149010881E+03    0.16566E-03   -0.10574E-04  1328   0.343E-02    0.172E-02
DAV:  10    -0.615149021675E+03   -0.10794E-04   -0.25164E-05  1272   0.336E-02
   1 F= -.61514902E+03 E0= -.61514902E+03  d E =-.120488E-18
the core state eigenenergies are
   1-  1s   -378.6424

       N       E                     dE             d eps       ncg     rms          rms(c)
DAV:  14    -0.706847285777E+03    0.16498E-03   -0.43696E-04  1912   0.964E-02    0.237E-02
DAV:  15    -0.706847292748E+03   -0.69707E-05   -0.16487E-04  1624   0.345E-02
   1 F= -.70684729E+03 E0= -.70684729E+03  d E =-.542365E-15
```

VASP's list of core levels for the supercell without the hole has it at -378.6424 eV. So the hole adds (-706.847) − (-615.149) + (-378.642) + 0.573 = -469.768 eV to the level's depth.

A hole in Al1's 2p shell, on a 3×2×2 mesh. The settings with the hole are below, and then the last cycles without it and with it.

```
ENCUT = 450
LREAL = Auto
NBANDS = 138
ISMEAR = 0
SIGMA = 0.03
METAGGA = R2SCAN
ICORELEVEL = 2
CLNT = 2
CLN = 2
CLL = 1
CLZ = 1
NELECT = 256.0

       N       E                     dE             d eps       ncg     rms          rms(c)
DAV:   9    -0.615137964108E+03    0.67591E-04   -0.23878E-05  1270   0.152E-02    0.111E-02
DAV:  10    -0.615137983804E+03   -0.19695E-04   -0.46523E-06  1270   0.975E-03
   1 F= -.61513798E+03 E0= -.61513798E+03  d E =-.106951E-17
the core state eigenenergies are
  33-  1s  -1521.7487  2s   -101.6212  2p    -62.5695

       N       E                     dE             d eps       ncg     rms          rms(c)
DAV:  13    -0.624815106226E+03   -0.66763E-04   -0.14928E-03  2616   0.122E-01    0.481E-02
DAV:  14    -0.624815068586E+03    0.37640E-04   -0.11614E-04  1448   0.498E-02
   1 F= -.62481507E+03 E0= -.62481507E+03  d E =-.437191E-16
```

VASP's list of core levels for the supercell without the hole has it at -62.5695 eV. So the hole adds (-624.815) − (-615.138) + (-62.569) + 0.573 = -71.674 eV to the level's depth.

| Site | Depth (eV) | Hole taken from | What it adds (eV) | Sum (eV) |
| --- | --- | --- | --- | --- |
| N1 | 384.623 | N1 | -469.768 | -85.145 |
| Al1 | 68.525 | Al1 | -71.674 | -3.148 |

### Shifts

The mean of N's sums in AlN, weighted by atoms, is -85.145 eV. So N1's line lies at -82.610 − (-85.145) = +2.54 eV from it. The column without the hole is the same difference of the depths alone, and the error bar is how much that changes in LAK.

| Element | Reference | Mean of its sums (eV) |
| --- | --- | --- |
| N | AlN | -85.145 |
| Al | Al2Te3 | -1.146 |
| Te | Al2Te3 | 34.875 |

| Line | Phase | Site | Atoms | Reference | Shift (eV) | That shell's level, without the hole (eV) | Own hole |
| --- | --- | --- | --- | --- | --- | --- | --- |
| N 1s | S2 | N1 | 1 | AlN | +2.54 ± 0.04 | +3.89 | yes |
| N 1s | S2 | N2 | 1 | AlN | +0.62 ± 0.04 | +1.47 | yes |
| N 1s | S2 | N3 | 1 | AlN | +2.35 ± 0.05 | +3.74 | yes |
| N 1s | S2 | N4 | 1 | AlN | +0.64 ± 0.04 | +1.49 | yes |
| Al 2p | S2 | Al1 | 1 | Al2Te3 | +0.04 ± 0.05 | +0.24 | no |
| Al 2p | S2 | Al2 | 1 | Al2Te3 | -0.11 ± 0.03 | +0.06 | yes |
| Al 2p | S2 | Al3 | 1 | Al2Te3 | -0.42 ± 0.09 | -0.46 | yes |
| Al 2p | S2 | Al4 | 1 | Al2Te3 | -0.23 ± 0.09 | -0.34 | yes |
| Al 2p | S2 | Al5 | 1 | Al2Te3 | -0.39 ± 0.09 | -0.42 | no |
| Al 2p | S2 | Al6 | 1 | Al2Te3 | -0.02 ± 0.03 | +0.15 | no |
| Al 2p | S2 | Al7 | 1 | Al2Te3 | +0.12 ± 0.02 | +0.32 | yes |
| Al 2p | S2 | Al8 | 1 | Al2Te3 | -0.27 ± 0.08 | -0.39 | no |
| Al 2p | S2 | Al9 | 1 | Al2Te3 | -0.39 ± 0.08 | -0.43 | no |
| Al 2p | S2 | Al10 | 1 | Al2Te3 | -0.38 ± 0.09 | -0.41 | no |
| Al 2p | Al2Te3 | Al1 | 4 | Al2Te3 | -0.01 ± 0.01 | -0.01 | no |
| Al 2p | Al2Te3 | Al2 | 4 | Al2Te3 | +0.00 ± 0.01 | +0.00 | no |
| Al 2p | Al2Te3 | Al3 | 4 | Al2Te3 | +0.01 ± 0.01 | +0.01 | no |
| Al 2p | Al2Te3 | Al4 | 4 | Al2Te3 | +0.00 ± 0.01 | +0.00 | yes |
| Al 2p | AlN | Al1 | 2 | Al2Te3 | -2.00 ± 0.12 | -3.22 | yes |
| Te 3d | S2 | Te1 | 1 | Al2Te3 | -0.18 ± 0.12 | +0.02 | no |
| Te 3d | S2 | Te2 | 1 | Al2Te3 | -0.01 ± 0.10 | +0.19 | no |
| Te 3d | S2 | Te3 | 1 | Al2Te3 | +0.07 ± 0.19 | +0.69 | yes |
| Te 3d | S2 | Te4 | 1 | Al2Te3 | +0.54 ± 0.12 | +0.89 | no |
| Te 3d | S2 | Te5 | 1 | Al2Te3 | +0.39 ± 0.10 | +0.80 | no |
| Te 3d | S2 | Te6 | 1 | Al2Te3 | +0.26 ± 0.13 | +0.67 | no |
| Te 3d | S2 | Te7 | 1 | Al2Te3 | +0.30 ± 0.15 | +0.38 | yes |
| Te 3d | S2 | Te8 | 1 | Al2Te3 | +0.57 ± 0.11 | +0.92 | yes |
| Te 3d | S2 | Te9 | 1 | Al2Te3 | +0.36 ± 0.10 | +0.77 | no |
| Te 3d | S2 | Te10 | 1 | Al2Te3 | +0.33 ± 0.10 | +0.74 | no |
| Te 3d | S2 | Te11 | 1 | Al2Te3 | +0.43 ± 0.12 | +0.78 | no |
| Te 3d | S2 | Te12 | 1 | Al2Te3 | +0.28 ± 0.15 | +0.36 | no |
| Te 3d | S2 | Te13 | 1 | Al2Te3 | -0.30 ± 0.11 | -0.10 | yes |
| Te 3d | S2 | Te14 | 1 | Al2Te3 | -0.05 ± 0.10 | +0.15 | no |
| Te 3d | S2 | Te15 | 1 | Al2Te3 | +0.37 ± 0.16 | +1.00 | no |
| Te 3d | S2 | Te16 | 1 | Al2Te3 | -0.13 ± 0.11 | +0.07 | no |
| Te 3d | S2 | Te17 | 1 | Al2Te3 | +0.21 ± 0.12 | +0.51 | yes |
| Te 3d | S2 | Te18 | 1 | Al2Te3 | +0.13 ± 0.12 | +0.54 | yes |
| Te 3d | S2 | Te19 | 1 | Al2Te3 | +0.41 ± 0.14 | +0.49 | no |
| Te 3d | S2 | Te20 | 1 | Al2Te3 | +0.25 ± 0.17 | +0.51 | no |
| Te 3d | S2 | Te21 | 1 | Al2Te3 | +0.26 ± 0.10 | +0.55 | no |
| Te 3d | S2 | Te22 | 1 | Al2Te3 | +0.59 ± 0.10 | +1.18 | yes |
| Te 3d | S2 | Te23 | 1 | Al2Te3 | +0.15 ± 0.11 | +0.42 | yes |
| Te 3d | S2 | Te24 | 1 | Al2Te3 | +0.40 ± 0.15 | +0.48 | no |
| Te 3d | Al2Te3 | Te1 | 4 | Al2Te3 | +0.29 ± 0.01 | +0.30 | no |
| Te 3d | Al2Te3 | Te2 | 4 | Al2Te3 | -0.49 ± 0.02 | -0.50 | yes |
| Te 3d | Al2Te3 | Te3 | 4 | Al2Te3 | +0.18 ± 0.02 | +0.17 | no |
| Te 3d | Al2Te3 | Te4 | 4 | Al2Te3 | -0.46 ± 0.02 | -0.47 | no |
| Te 3d | Al2Te3 | Te5 | 4 | Al2Te3 | +0.31 ± 0.01 | +0.32 | yes |
| Te 3d | Al2Te3 | Te6 | 4 | Al2Te3 | +0.18 ± 0.03 | +0.18 | yes |
| Te 3d | TaTe3 | Te1 | 2 | Al2Te3 | +0.62 ± <0.01 | +1.39 | yes |
| Te 3d | TaTe3 | Te2 | 2 | Al2Te3 | +0.60 ± 0.04 | +1.48 | no |
| Te 3d | TaTe3 | Te3 | 2 | Al2Te3 | +0.25 ± 0.01 | +1.03 | no |
| Te 3d | TaTe3 | Te4 | 2 | Al2Te3 | +0.17 ± 0.02 | +0.94 | no |
| Te 3d | TaTe3 | Te5 | 2 | Al2Te3 | +0.23 ± <0.01 | +1.12 | yes |
| Te 3d | TaTe3 | Te6 | 2 | Al2Te3 | +0.04 ± 0.03 | +0.92 | no |
| Te 3d | TaTe2 | Te1 | 4 | Al2Te3 | -0.13 ± 0.03 | +0.72 | no |
| Te 3d | TaTe2 | Te2 | 2 | Al2Te3 | -0.09 ± 0.03 | +0.75 | yes |
| Te 3d | TaTe2 | Te3 | 4 | Al2Te3 | -0.08 ± 0.01 | +0.76 | no |
| Te 3d | TaTe2 | Te4 | 2 | Al2Te3 | -0.03 ± <0.01 | +0.81 | no |
| Te 3d | TaTe2 | Te5 | 4 | Al2Te3 | -0.05 ± <0.01 | +0.79 | no |
| Te 3d | TaTe2 | Te6 | 2 | Al2Te3 | -0.19 ± 0.01 | +0.65 | no |

Where a hole closes the gap in one of two crystals that are compared, that crystal's correction for images is added to the ± of that line's shifts and spacings, and where it does in both, the difference between their corrections is.

The spacing of two elements' lines needs no valence top, and no correction for images while both holes stay compact, so its change from a competing phase is the surer mark. Its error bar is how much the same change, taken from the depths alone, differs in LAK.

| Lines | Phase | Competing phase | Difference of the mean sums (eV) | The same in the competing phase (eV) | Change (eV) |
| --- | --- | --- | --- | --- | --- |
| Al 2p − N 1s | S2 | AlN | 82.258 | 81.997 | +0.26 ± 0.06 |
| Te 3d − Al 2p | S2 | Al2Te3 | 36.460 | 36.021 | +0.44 ± 0.16 |

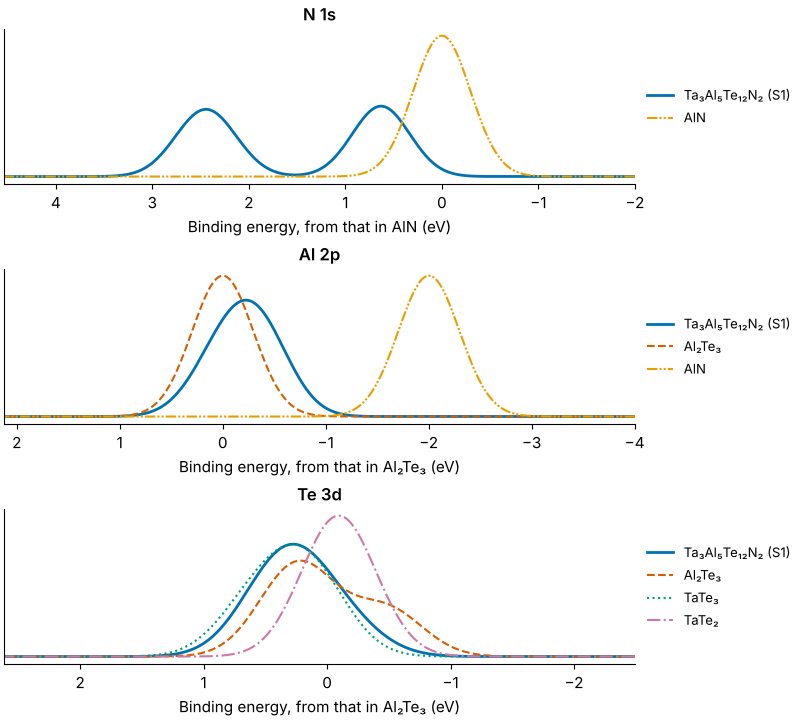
The core-level photoemission lines of Ta3Al5Te12N2 (S1) and of its competing phases, with a core hole, in r²SCAN. Each crystal's energies are counted from its own valence top, or Fermi level if it has no gap, so unless both are metals, an offset between two crystals' lines includes the difference between those zeros. Each panel's zero is the mean line of the phase that its axis names. Lines are drawn 0.7 eV wide, without spin–orbit partners or satellites.

Each is the whole time from the start to the converged result. Like runs can differ several times over from one machine to another.

```
```

## Valence photoemission of Ta3Al5Te12N2, polymorph S1

An X-ray ejects a valence electron from close to a nucleus, where its orbital is much as in the free atom. So the spectrum is the density of filled states, with each element's s, p, d and f parts weighted by that atomic shell's cross-section: I(E) = Σ (σ/s) × D(E), with s the share that is explained below. The weights fall at different rates as the photons harden, so two photon energies tell the orbitals apart.

The states are from r²SCAN, at a cutoff of 500 eV, on the structure that r²SCAN+rVV10 relaxed, and are repeated in LAK, a meta-GGA of another design, for an error bar. Their energies are Kohn–Sham levels, which put localised bands at too small a binding energy. Spin–orbit splitting, satellites, lifetimes and the angle of emission are left out. Spectra are broadened to 0.6 eV at half height.

A cross-section is for a whole electron, while D(E) counts only the part of each state that lies inside the atoms' spheres. So each cross-section is divided by the share of the free atom's orbital that lies inside the same sphere. That is rough where the share is small, as for a cation's empty outer shells.

Nothing bound by more than 34 eV is shown. The line of Ta 4f is missing too, since that shell is frozen, though it would lie among these bands and could be the tallest.

Polymorph S1, in its structure S2, has the space group P1 and 44 atoms in its cell. Taken as metals: TaTe3, TaTe2.

For reference, Al2Te3, TaTe3, TaTe2 and AlN are relaxed in the same way and put through the same calculation. They made up the lowest mixture of competing phases at 0 K in the learned potential of the structure search. DFT may favour another mixture, so a sample that split could hold other phases, with other spectra.

The cross-sections are calculated for free atoms in their ground configurations, in the Hartree–Fock–Slater model, without relativity. For each electron of a shell l they are σ = (4π²αω/3)[l R(l − 1)² + (l + 1) R(l + 1)²]/(2l + 1), with R the radial dipole integral to the continuum. Each orbital is given the cross-section of the element's outermost shell of that kind. Where the filled s or p shell beneath is in the valence too, states within 6 eV of that deep band's peak are given the deep shell's cross-section instead. A d or f part with no such shell in the valence is mostly the neighbours' tails, and gets no weight.

| Shell | Level in the free atom (eV) | Barns per electron at 1.5 keV | Barns per electron at 6 keV | Radius set for the sphere (Å) | Share inside it |
| --- | --- | --- | --- | --- | --- |
| N 2s | -23.1 | 576 | 10.3 | 0.85 | 0.757 |
| N 2p | -11.5 | 28.1 | 0.124 | 0.85 | 0.681 |
| Al 3s | -10.1 | 357 | 10.2 | 1.21 | 0.498 |
| Al 3p | -4.9 | 43.9 | 0.338 | 1.21 | 0.254 |
| Te 5s | -17.2 | 856 | 59 | 1.38 | 0.789 |
| Te 5p | -8.6 | 640 | 29.5 | 1.38 | 0.585 |
| Ta 6s | -6.4 | 252 | 19.2 | 1.45 | 0.276 |
| Ta 6p | -3.3 | 106 | 7.02 | 1.45 | 0.0776 |
| Ta 5d | -8.0 | 1380 | 42.3 | 1.45 | 0.845 |

### Ta3Al5Te12N2, polymorph S1, ordering S2

In r²SCAN, on a 4×3×2 mesh, the highest filled level is at 4.6071 eV. The settings and the last cycles are below, and then, as a sample of VASP's projections, those of the highest filled band at the first k-point. The atoms are 4 N, 10 Al, 24 Te, 6 Ta, in that order.

```
ENCUT = 500
ISMEAR = 0
SIGMA = 0.03
METAGGA = R2SCAN
LORBIT = 1
RWIGS = 0.85 1.21 1.38 1.45

       N       E                     dE             d eps       ncg     rms          rms(c)
DAV:   8    -0.104492524239E+04   -0.76993E-04   -0.70805E-04  6520   0.954E-02    0.117E-01
DAV:   9    -0.104492522720E+04    0.15183E-04   -0.21269E-04  5344   0.409E-02
   1 F= -.10449252E+04 E0= -.10449252E+04  d E =-.343345E-10

band   136 # energy    4.58357077 # occ.  2.00000000
ion      s     py     pz     px    dxy    dyz    dz2    dxz  x2-y2  fy3x2   fxyz   fyz2    fz3   fxz2   fzx2    fx3    tot
    1  0.000  0.000  0.006  0.000  0.000  0.000  0.000  0.000  0.000  0.000  0.000  0.000  0.000  0.000  0.000  0.000  0.006
    2  0.000  0.000  0.000  0.005  0.000  0.000  0.000  0.000  0.000  0.000  0.000  0.000  0.000  0.000  0.000  0.000  0.006
    3  0.000  0.002  0.006  0.000  0.000  0.000  0.000  0.001  0.000  0.000  0.000  0.000  0.000  0.000  0.000  0.000  0.009
    4  0.000  0.000  0.000  0.001  0.000  0.000  0.000  0.000  0.000  0.000  0.000  0.000  0.000  0.000  0.000  0.000  0.001
    5  0.000  0.000  0.000  0.000  0.000  0.000  0.000  0.000  0.000  0.000  0.000  0.000  0.000  0.000  0.000  0.000  0.001
    6  0.000  0.000  0.000  0.001  0.000  0.000  0.000  0.000  0.000  0.000  0.000  0.000  0.000  0.000  0.000  0.000  0.001
    7  0.000  0.000  0.001  0.006  0.001  0.000  0.000  0.001  0.000  0.000  0.000  0.000  0.000  0.000  0.000  0.000  0.008
    8  0.000  0.000  0.000  0.000  0.000  0.000  0.000  0.000  0.000  0.000  0.000  0.000  0.000  0.000  0.000  0.000  0.000
    9  0.000  0.000  0.000  0.000  0.000  0.000  0.000  0.000  0.000  0.000  0.000  0.000  0.000  0.000  0.000  0.000  0.000
   10  0.001  0.000  0.001  0.001  0.000  0.000  0.000  0.000  0.000  0.000  0.000  0.000  0.000  0.000  0.000  0.000  0.003
   11  0.000  0.000  0.000  0.000  0.000  0.000  0.000  0.000  0.000  0.000  0.000  0.000  0.000  0.000  0.000  0.000  0.000
   12  0.000  0.000  0.000  0.000  0.000  0.000  0.000  0.000  0.000  0.000  0.000  0.000  0.000  0.000  0.000  0.000  0.000
   13  0.000  0.000  0.000  0.000  0.000  0.000  0.000  0.000  0.000  0.000  0.000  0.000  0.000  0.000  0.000  0.000  0.001
   14  0.000  0.000  0.000  0.000  0.000  0.000  0.000  0.000  0.000  0.000  0.000  0.000  0.000  0.000  0.000  0.000  0.000
   15  0.001  0.004  0.001  0.008  0.000  0.000  0.000  0.000  0.000  0.000  0.000  0.000  0.000  0.000  0.000  0.000  0.014
   16  0.000  0.004  0.005  0.001  0.000  0.000  0.000  0.000  0.000  0.000  0.000  0.000  0.000  0.000  0.000  0.000  0.010
   17  0.000  0.009  0.006  0.059  0.000  0.000  0.000  0.000  0.000  0.000  0.000  0.000  0.000  0.000  0.000  0.000  0.074
   18  0.000  0.001  0.001  0.002  0.000  0.000  0.000  0.000  0.000  0.000  0.000  0.000  0.000  0.000  0.000  0.000  0.005
   19  0.000  0.002  0.003  0.006  0.000  0.000  0.000  0.000  0.000  0.000  0.000  0.000  0.000  0.000  0.000  0.000  0.011
   20  0.000  0.000  0.002  0.003  0.000  0.000  0.000  0.000  0.000  0.000  0.000  0.000  0.000  0.000  0.000  0.000  0.006
   21  0.000  0.000  0.001  0.000  0.000  0.000  0.000  0.000  0.000  0.000  0.000  0.000  0.000  0.000  0.000  0.000  0.001
   22  0.001  0.000  0.001  0.000  0.000  0.000  0.000  0.000  0.000  0.000  0.000  0.000  0.000  0.000  0.000  0.000  0.002
   23  0.000  0.001  0.003  0.007  0.000  0.000  0.000  0.000  0.000  0.000  0.000  0.000  0.000  0.000  0.000  0.000  0.011
   24  0.000  0.001  0.001  0.004  0.000  0.000  0.000  0.000  0.001  0.001  0.000  0.000  0.000  0.000  0.000  0.000  0.009
   25  0.000  0.000  0.002  0.000  0.000  0.000  0.000  0.000  0.000  0.000  0.000  0.000  0.000  0.000  0.000  0.000  0.003
   26  0.000  0.000  0.000  0.000  0.000  0.000  0.000  0.000  0.000  0.000  0.000  0.000  0.000  0.000  0.000  0.000  0.000
   27  0.001  0.012  0.001  0.012  0.000  0.000  0.000  0.000  0.000  0.000  0.000  0.000  0.000  0.000  0.000  0.000  0.028
   28  0.000  0.001  0.001  0.001  0.000  0.000  0.000  0.000  0.000  0.000  0.000  0.000  0.000  0.000  0.000  0.000  0.003
   29  0.001  0.005  0.000  0.035  0.000  0.000  0.000  0.000  0.000  0.000  0.000  0.000  0.000  0.000  0.000  0.000  0.042
   30  0.000  0.003  0.003  0.001  0.000  0.000  0.000  0.000  0.000  0.000  0.000  0.000  0.000  0.000  0.000  0.000  0.007
   31  0.000  0.001  0.001  0.000  0.000  0.000  0.000  0.000  0.001  0.001  0.000  0.000  0.000  0.000  0.000  0.000  0.004
   32  0.000  0.001  0.000  0.001  0.000  0.000  0.000  0.000  0.000  0.000  0.000  0.000  0.000  0.000  0.000  0.000  0.002
   33  0.000  0.000  0.000  0.000  0.000  0.000  0.000  0.000  0.000  0.000  0.000  0.000  0.000  0.000  0.000  0.000  0.001
   34  0.000  0.005  0.000  0.001  0.000  0.000  0.000  0.000  0.000  0.000  0.000  0.000  0.000  0.000  0.000  0.000  0.006
   35  0.000  0.000  0.002  0.001  0.000  0.000  0.000  0.000  0.000  0.000  0.000  0.000  0.000  0.000  0.000  0.000  0.004
   36  0.000  0.010  0.001  0.026  0.001  0.000  0.000  0.001  0.000  0.000  0.000  0.000  0.000  0.001  0.000  0.000  0.039
   37  0.000  0.000  0.004  0.001  0.000  0.000  0.000  0.000  0.000  0.000  0.000  0.000  0.000  0.000  0.000  0.000  0.005
   38  0.000  0.000  0.000  0.000  0.000  0.000  0.000  0.000  0.000  0.000  0.000  0.000  0.000  0.000  0.000  0.000  0.001
   39  0.000  0.000  0.000  0.000  0.006  0.001  0.000  0.062  0.001  0.000  0.000  0.000  0.000  0.000  0.000  0.000  0.072
   40  0.000  0.000  0.000  0.000  0.002  0.002  0.007  0.004  0.066  0.000  0.000  0.000  0.000  0.000  0.000  0.000  0.082
   41  0.000  0.000  0.000  0.000  0.000  0.024  0.000  0.002  0.006  0.000  0.000  0.000  0.001  0.000  0.000  0.000  0.034
   42  0.000  0.000  0.000  0.000  0.000  0.002  0.001  0.012  0.001  0.000  0.000  0.000  0.000  0.000  0.000  0.000  0.016
   43  0.001  0.000  0.000  0.003  0.000  0.016  0.006  0.031  0.022  0.000  0.000  0.000  0.000  0.000  0.000  0.000  0.080
   44  0.000  0.000  0.000  0.000  0.000  0.020  0.001  0.019  0.002  0.000  0.000  0.000  0.000  0.000  0.000  0.000  0.043
tot    0.008  0.063  0.054  0.185  0.013  0.068  0.015  0.134  0.102  0.002  0.002  0.001  0.002  0.001  0.001  0.002  0.653
```

In LAK, on a 4×3×2 mesh, the highest filled level is at 4.9027 eV. The settings and the last cycles are below, and then, as a sample of VASP's projections, those of the highest filled band at the first k-point. The atoms are 4 N, 10 Al, 24 Te, 6 Ta, in that order.

```
ENCUT = 500
ISMEAR = 0
SIGMA = 0.03
METAGGA = LAK
LORBIT = 1
RWIGS = 0.85 1.21 1.38 1.45

       N       E                     dE             d eps       ncg     rms          rms(c)
DAV:   9     0.929700990350E+03    0.42684E-04   -0.66846E-04  7176   0.963E-02    0.936E-02
DAV:  10     0.929700949854E+03   -0.40496E-04   -0.28900E-04  5080   0.472E-02
   1 F= 0.92970095E+03 E0= 0.92970095E+03  d E =-.130597E-09

band   136 # energy    4.88449601 # occ.  2.00000000
ion      s     py     pz     px    dxy    dyz    dz2    dxz  x2-y2  fy3x2   fxyz   fyz2    fz3   fxz2   fzx2    fx3    tot
    1  0.000  0.001  0.010  0.000  0.000  0.001  0.000  0.000  0.000  0.000  0.000  0.000  0.000  0.000  0.000  0.000  0.012
    2  0.000  0.000  0.000  0.006  0.000  0.000  0.000  0.000  0.000  0.000  0.000  0.000  0.000  0.000  0.000  0.000  0.007
    3  0.000  0.000  0.012  0.000  0.000  0.001  0.000  0.001  0.000  0.000  0.000  0.000  0.000  0.000  0.000  0.000  0.013
    4  0.000  0.000  0.000  0.001  0.000  0.000  0.000  0.000  0.000  0.000  0.000  0.000  0.000  0.000  0.000  0.000  0.001
    5  0.000  0.000  0.000  0.000  0.000  0.000  0.000  0.000  0.000  0.000  0.000  0.000  0.000  0.000  0.000  0.000  0.001
    6  0.000  0.000  0.000  0.002  0.000  0.000  0.000  0.000  0.000  0.000  0.000  0.000  0.000  0.000  0.000  0.000  0.002
    7  0.000  0.000  0.001  0.007  0.001  0.000  0.000  0.001  0.000  0.000  0.000  0.000  0.000  0.000  0.000  0.000  0.010
    8  0.000  0.000  0.000  0.000  0.000  0.000  0.000  0.000  0.000  0.000  0.000  0.000  0.000  0.000  0.000  0.000  0.000
    9  0.000  0.000  0.000  0.000  0.000  0.000  0.000  0.000  0.000  0.000  0.000  0.000  0.000  0.000  0.000  0.000  0.000
   10  0.000  0.000  0.001  0.000  0.000  0.000  0.000  0.000  0.000  0.000  0.000  0.000  0.000  0.000  0.000  0.000  0.001
   11  0.000  0.000  0.000  0.000  0.000  0.000  0.000  0.000  0.000  0.000  0.000  0.000  0.000  0.000  0.000  0.000  0.001
   12  0.000  0.000  0.000  0.000  0.000  0.000  0.000  0.000  0.000  0.000  0.000  0.000  0.000  0.000  0.000  0.000  0.000
   13  0.000  0.000  0.000  0.000  0.000  0.000  0.000  0.000  0.000  0.000  0.000  0.000  0.000  0.000  0.000  0.000  0.001
   14  0.000  0.000  0.000  0.000  0.000  0.000  0.000  0.000  0.000  0.000  0.000  0.000  0.000  0.000  0.000  0.000  0.000
   15  0.002  0.008  0.002  0.007  0.000  0.000  0.000  0.000  0.000  0.000  0.000  0.000  0.000  0.000  0.000  0.000  0.019
   16  0.000  0.005  0.008  0.002  0.000  0.000  0.000  0.000  0.000  0.000  0.000  0.000  0.000  0.000  0.000  0.000  0.016
   17  0.000  0.003  0.002  0.022  0.000  0.000  0.000  0.000  0.000  0.000  0.000  0.000  0.000  0.000  0.000  0.000  0.028
   18  0.000  0.000  0.000  0.001  0.000  0.000  0.000  0.000  0.000  0.000  0.000  0.000  0.000  0.000  0.000  0.000  0.001
   19  0.000  0.000  0.001  0.011  0.000  0.000  0.000  0.000  0.000  0.000  0.000  0.000  0.000  0.000  0.000  0.000  0.013
   20  0.000  0.000  0.002  0.011  0.000  0.000  0.000  0.001  0.000  0.000  0.000  0.000  0.000  0.000  0.000  0.000  0.014
   21  0.000  0.000  0.001  0.000  0.000  0.000  0.000  0.000  0.000  0.000  0.000  0.000  0.000  0.000  0.000  0.000  0.001
   22  0.001  0.000  0.000  0.000  0.000  0.000  0.000  0.000  0.000  0.000  0.000  0.000  0.000  0.000  0.000  0.000  0.001
   23  0.000  0.000  0.001  0.012  0.000  0.000  0.000  0.000  0.000  0.000  0.000  0.000  0.000  0.000  0.000  0.000  0.013
   24  0.000  0.000  0.001  0.004  0.000  0.000  0.000  0.001  0.000  0.000  0.000  0.000  0.000  0.000  0.000  0.000  0.007
   25  0.000  0.000  0.002  0.000  0.000  0.000  0.000  0.000  0.000  0.000  0.000  0.000  0.000  0.000  0.000  0.000  0.002
   26  0.000  0.000  0.000  0.000  0.000  0.000  0.000  0.000  0.000  0.000  0.000  0.000  0.000  0.000  0.000  0.000  0.000
   27  0.002  0.013  0.002  0.010  0.000  0.001  0.000  0.000  0.000  0.000  0.000  0.000  0.000  0.000  0.000  0.000  0.029
   28  0.000  0.003  0.005  0.002  0.000  0.000  0.000  0.000  0.000  0.000  0.000  0.000  0.000  0.000  0.000  0.000  0.011
   29  0.000  0.001  0.000  0.013  0.000  0.000  0.000  0.000  0.000  0.000  0.000  0.000  0.000  0.000  0.000  0.000  0.015
   30  0.000  0.001  0.003  0.000  0.000  0.000  0.000  0.000  0.000  0.000  0.000  0.000  0.000  0.000  0.000  0.000  0.004
   31  0.000  0.000  0.000  0.001  0.000  0.000  0.000  0.000  0.000  0.000  0.000  0.000  0.000  0.000  0.000  0.000  0.003
   32  0.000  0.000  0.000  0.002  0.000  0.000  0.000  0.001  0.000  0.000  0.000  0.000  0.000  0.000  0.000  0.000  0.003
   33  0.000  0.000  0.000  0.000  0.000  0.000  0.000  0.000  0.000  0.000  0.000  0.000  0.000  0.000  0.000  0.000  0.001
   34  0.000  0.001  0.000  0.001  0.000  0.000  0.000  0.000  0.000  0.000  0.000  0.000  0.000  0.000  0.000  0.000  0.002
   35  0.000  0.000  0.001  0.001  0.000  0.000  0.000  0.000  0.000  0.000  0.000  0.000  0.000  0.000  0.000  0.000  0.003
   36  0.000  0.003  0.000  0.032  0.000  0.000  0.000  0.001  0.000  0.000  0.000  0.000  0.000  0.001  0.000  0.000  0.038
   37  0.000  0.000  0.002  0.001  0.000  0.000  0.000  0.000  0.000  0.000  0.000  0.000  0.000  0.000  0.000  0.000  0.003
   38  0.000  0.000  0.000  0.000  0.000  0.000  0.000  0.000  0.000  0.000  0.000  0.000  0.000  0.000  0.000  0.000  0.001
   39  0.000  0.000  0.000  0.000  0.000  0.001  0.000  0.112  0.000  0.000  0.000  0.000  0.000  0.000  0.000  0.000  0.114
   40  0.000  0.000  0.000  0.000  0.000  0.000  0.018  0.011  0.024  0.000  0.000  0.000  0.001  0.000  0.000  0.000  0.056
   41  0.000  0.000  0.000  0.000  0.001  0.035  0.001  0.009  0.003  0.000  0.000  0.000  0.001  0.000  0.000  0.000  0.052
   42  0.000  0.000  0.000  0.000  0.000  0.000  0.000  0.021  0.000  0.000  0.000  0.000  0.000  0.000  0.000  0.000  0.023
   43  0.000  0.000  0.000  0.001  0.001  0.022  0.017  0.034  0.004  0.000  0.000  0.000  0.001  0.000  0.000  0.000  0.081
   44  0.000  0.001  0.000  0.000  0.000  0.036  0.001  0.030  0.005  0.000  0.000  0.000  0.001  0.000  0.000  0.000  0.074
tot    0.007  0.045  0.056  0.152  0.006  0.097  0.038  0.225  0.038  0.001  0.002  0.001  0.004  0.002  0.001  0.002  0.675
```

The filled states of r²SCAN, per eV and atom, summed from VASP's projections with a Gaussian of standard deviation 0.15 eV, and the two spectra in barns per eV and atom, are below. Rows with next to no filled states are left out.

| Binding energy (eV) | N s | N p | Al s | Al p | Al d | Te s | Te p | Te d | Ta s | Ta p | Ta d | At 1.5 keV | At 6 keV |
| --- | --- | --- | --- | --- | --- | --- | --- | --- | --- | --- | --- | --- | --- |
| -0.4 | 0.000 | 0.000 | 0.000 | 0.000 | 0.000 | 0.000 | 0.000 | 0.000 | 0.000 | 0.000 | 0.000 | 14.5 | 0.541 |
| -0.2 | 0.000 | 0.000 | 0.000 | 0.000 | 0.000 | 0.000 | 0.009 | 0.000 | 0.000 | 0.000 | 0.009 | 52.2 | 1.96 |
| 0.0 | 0.000 | 0.002 | 0.000 | 0.001 | 0.000 | 0.001 | 0.040 | 0.002 | 0.000 | 0.001 | 0.040 | 126 | 4.78 |
| 0.2 | 0.000 | 0.004 | 0.001 | 0.003 | 0.001 | 0.002 | 0.089 | 0.003 | 0.001 | 0.001 | 0.069 | 223 | 8.6 |
| 0.4 | 0.000 | 0.007 | 0.001 | 0.005 | 0.003 | 0.003 | 0.165 | 0.004 | 0.001 | 0.002 | 0.101 | 308 | 12.1 |
| 0.6 | 0.000 | 0.009 | 0.002 | 0.007 | 0.004 | 0.004 | 0.188 | 0.004 | 0.001 | 0.003 | 0.095 | 342 | 13.7 |
| 0.8 | 0.000 | 0.011 | 0.002 | 0.008 | 0.004 | 0.004 | 0.180 | 0.004 | 0.001 | 0.003 | 0.063 | 344 | 14.1 |
| 1.0 | 0.000 | 0.020 | 0.002 | 0.012 | 0.007 | 0.007 | 0.222 | 0.004 | 0.001 | 0.003 | 0.056 | 361 | 15.2 |
| 1.2 | 0.000 | 0.028 | 0.002 | 0.017 | 0.009 | 0.009 | 0.267 | 0.004 | 0.001 | 0.004 | 0.057 | 394 | 16.8 |
| 1.4 | 0.000 | 0.029 | 0.003 | 0.020 | 0.009 | 0.009 | 0.279 | 0.004 | 0.001 | 0.005 | 0.055 | 427 | 18.4 |
| 1.6 | 0.000 | 0.028 | 0.003 | 0.024 | 0.008 | 0.010 | 0.310 | 0.005 | 0.001 | 0.006 | 0.058 | 458 | 19.8 |
| 1.8 | 0.000 | 0.026 | 0.004 | 0.028 | 0.008 | 0.010 | 0.331 | 0.005 | 0.001 | 0.007 | 0.064 | 483 | 20.8 |
| 2.0 | 0.000 | 0.026 | 0.004 | 0.029 | 0.007 | 0.009 | 0.326 | 0.005 | 0.001 | 0.009 | 0.068 | 487 | 21 |
| 2.2 | 0.000 | 0.030 | 0.004 | 0.029 | 0.007 | 0.009 | 0.306 | 0.005 | 0.001 | 0.009 | 0.063 | 471 | 20.3 |
| 2.4 | 0.000 | 0.030 | 0.005 | 0.030 | 0.006 | 0.010 | 0.288 | 0.005 | 0.002 | 0.009 | 0.059 | 446 | 19.2 |
| 2.6 | 0.000 | 0.027 | 0.005 | 0.028 | 0.005 | 0.010 | 0.265 | 0.005 | 0.002 | 0.010 | 0.057 | 420 | 18.2 |
| 2.8 | 0.000 | 0.025 | 0.006 | 0.027 | 0.004 | 0.011 | 0.254 | 0.004 | 0.002 | 0.009 | 0.049 | 395 | 17.2 |
| 3.0 | 0.000 | 0.024 | 0.007 | 0.026 | 0.004 | 0.011 | 0.246 | 0.004 | 0.002 | 0.008 | 0.042 | 371 | 16.2 |
| 3.2 | 0.001 | 0.024 | 0.006 | 0.026 | 0.004 | 0.011 | 0.229 | 0.004 | 0.003 | 0.007 | 0.037 | 349 | 15.3 |
| 3.4 | 0.001 | 0.027 | 0.006 | 0.026 | 0.004 | 0.010 | 0.210 | 0.003 | 0.004 | 0.007 | 0.034 | 338 | 14.9 |
| 3.6 | 0.001 | 0.035 | 0.007 | 0.031 | 0.004 | 0.012 | 0.225 | 0.003 | 0.004 | 0.008 | 0.036 | 340 | 15 |
| 3.8 | 0.001 | 0.041 | 0.008 | 0.034 | 0.004 | 0.013 | 0.230 | 0.003 | 0.004 | 0.008 | 0.037 | 336 | 14.8 |
| 4.0 | 0.001 | 0.038 | 0.008 | 0.030 | 0.003 | 0.012 | 0.198 | 0.003 | 0.004 | 0.007 | 0.034 | 315 | 13.8 |
| 4.2 | 0.001 | 0.032 | 0.009 | 0.022 | 0.002 | 0.012 | 0.171 | 0.002 | 0.006 | 0.006 | 0.036 | 289 | 12.6 |
| 4.4 | 0.001 | 0.031 | 0.010 | 0.013 | 0.002 | 0.012 | 0.150 | 0.002 | 0.007 | 0.006 | 0.041 | 263 | 11.4 |
| 4.6 | 0.001 | 0.038 | 0.010 | 0.007 | 0.001 | 0.010 | 0.116 | 0.002 | 0.007 | 0.007 | 0.042 | 233 | 10.1 |
| 4.8 | 0.001 | 0.033 | 0.010 | 0.006 | 0.001 | 0.009 | 0.097 | 0.002 | 0.007 | 0.006 | 0.034 | 203 | 8.77 |
| 5.0 | 0.001 | 0.029 | 0.016 | 0.006 | 0.001 | 0.009 | 0.084 | 0.002 | 0.006 | 0.005 | 0.027 | 183 | 7.86 |
| 5.2 | 0.001 | 0.052 | 0.037 | 0.007 | 0.002 | 0.012 | 0.069 | 0.002 | 0.004 | 0.006 | 0.026 | 176 | 7.44 |
| 5.4 | 0.001 | 0.053 | 0.050 | 0.007 | 0.002 | 0.014 | 0.067 | 0.002 | 0.004 | 0.005 | 0.022 | 176 | 7.37 |
| 5.6 | 0.001 | 0.050 | 0.051 | 0.006 | 0.002 | 0.014 | 0.062 | 0.002 | 0.005 | 0.005 | 0.022 | 184 | 7.71 |
| 5.8 | 0.001 | 0.064 | 0.066 | 0.007 | 0.002 | 0.017 | 0.075 | 0.002 | 0.009 | 0.005 | 0.027 | 199 | 8.35 |
| 6.0 | 0.001 | 0.075 | 0.060 | 0.006 | 0.002 | 0.015 | 0.071 | 0.002 | 0.017 | 0.006 | 0.035 | 199 | 8.43 |
| 6.2 | 0.000 | 0.074 | 0.042 | 0.005 | 0.002 | 0.010 | 0.048 | 0.001 | 0.020 | 0.005 | 0.034 | 173 | 7.37 |
| 6.4 | 0.000 | 0.067 | 0.017 | 0.002 | 0.001 | 0.005 | 0.024 | 0.001 | 0.023 | 0.006 | 0.036 | 127 | 5.48 |
| 6.6 | 0.000 | 0.038 | 0.003 | 0.000 | 0.000 | 0.002 | 0.007 | 0.000 | 0.014 | 0.003 | 0.022 | 75.3 | 3.28 |
| 6.8 | 0.000 | 0.011 | 0.000 | 0.000 | 0.000 | 0.001 | 0.002 | 0.000 | 0.004 | 0.001 | 0.006 | 33.1 | 1.46 |
| 7.0 | 0.000 | 0.001 | 0.000 | 0.000 | 0.000 | 0.000 | 0.000 | 0.000 | 0.000 | 0.000 | 0.001 | 10 | 0.446 |
| 9.6 | 0.000 | 0.000 | 0.000 | 0.000 | 0.000 | 0.001 | 0.000 | 0.000 | 0.000 | 0.000 | 0.000 | 14 | 0.942 |
| 9.8 | 0.000 | 0.000 | 0.000 | 0.000 | 0.000 | 0.017 | 0.000 | 0.000 | 0.000 | 0.000 | 0.000 | 54.5 | 3.68 |
| 10.0 | 0.000 | 0.000 | 0.002 | 0.002 | 0.000 | 0.115 | 0.003 | 0.000 | 0.000 | 0.000 | 0.001 | 126 | 8.51 |
| 10.2 | 0.001 | 0.000 | 0.003 | 0.003 | 0.001 | 0.209 | 0.005 | 0.000 | 0.000 | 0.001 | 0.002 | 185 | 12.5 |
| 10.4 | 0.000 | 0.000 | 0.002 | 0.002 | 0.000 | 0.175 | 0.004 | 0.000 | 0.001 | 0.001 | 0.003 | 199 | 13.4 |
| 10.6 | 0.000 | 0.000 | 0.001 | 0.002 | 0.000 | 0.144 | 0.002 | 0.000 | 0.001 | 0.001 | 0.002 | 205 | 13.8 |
| 10.8 | 0.000 | 0.000 | 0.002 | 0.004 | 0.001 | 0.199 | 0.002 | 0.000 | 0.000 | 0.001 | 0.002 | 256 | 17.3 |
| 11.0 | 0.000 | 0.000 | 0.005 | 0.007 | 0.002 | 0.312 | 0.003 | 0.000 | 0.001 | 0.001 | 0.003 | 343 | 23.2 |
| 11.2 | 0.000 | 0.000 | 0.007 | 0.007 | 0.001 | 0.401 | 0.005 | 0.000 | 0.001 | 0.003 | 0.006 | 412 | 27.7 |
| 11.4 | 0.000 | 0.000 | 0.007 | 0.006 | 0.001 | 0.389 | 0.005 | 0.000 | 0.002 | 0.004 | 0.006 | 417 | 28.1 |
| 11.6 | 0.000 | 0.000 | 0.008 | 0.004 | 0.001 | 0.322 | 0.004 | 0.000 | 0.002 | 0.004 | 0.004 | 368 | 24.8 |
| 11.8 | 0.001 | 0.000 | 0.007 | 0.003 | 0.000 | 0.242 | 0.004 | 0.000 | 0.003 | 0.003 | 0.003 | 308 | 20.7 |
| 12.0 | 0.001 | 0.000 | 0.007 | 0.002 | 0.000 | 0.215 | 0.004 | 0.000 | 0.003 | 0.002 | 0.002 | 269 | 18.1 |
| 12.2 | 0.002 | 0.000 | 0.006 | 0.002 | 0.000 | 0.221 | 0.005 | 0.000 | 0.003 | 0.002 | 0.001 | 246 | 16.6 |
| 12.4 | 0.002 | 0.000 | 0.007 | 0.002 | 0.000 | 0.211 | 0.005 | 0.000 | 0.002 | 0.001 | 0.001 | 206 | 13.8 |
| 12.6 | 0.001 | 0.000 | 0.003 | 0.001 | 0.000 | 0.099 | 0.002 | 0.000 | 0.001 | 0.001 | 0.001 | 141 | 9.44 |
| 12.8 | 0.001 | 0.000 | 0.001 | 0.000 | 0.000 | 0.051 | 0.001 | 0.000 | 0.001 | 0.001 | 0.001 | 89.1 | 5.97 |
| 13.0 | 0.001 | 0.000 | 0.000 | 0.000 | 0.000 | 0.067 | 0.002 | 0.000 | 0.002 | 0.001 | 0.002 | 61.3 | 4.09 |
| 13.2 | 0.000 | 0.000 | 0.000 | 0.000 | 0.000 | 0.022 | 0.001 | 0.000 | 0.001 | 0.000 | 0.001 | 34.7 | 2.31 |
| 13.4 | 0.000 | 0.000 | 0.000 | 0.000 | 0.000 | 0.001 | 0.000 | 0.000 | 0.000 | 0.000 | 0.000 | 12.2 | 0.811 |
| 14.8 | 0.005 | 0.000 | 0.001 | 0.001 | 0.000 | 0.000 | 0.000 | 0.000 | 0.000 | 0.000 | 0.000 | 20.6 | 0.401 |
| 15.0 | 0.056 | 0.000 | 0.007 | 0.006 | 0.003 | 0.001 | 0.000 | 0.000 | 0.000 | 0.000 | 0.000 | 50.7 | 0.992 |
| 15.2 | 0.127 | 0.000 | 0.017 | 0.013 | 0.006 | 0.002 | 0.000 | 0.000 | 0.000 | 0.000 | 0.000 | 69.9 | 1.38 |
| 15.4 | 0.060 | 0.000 | 0.008 | 0.006 | 0.003 | 0.001 | 0.000 | 0.000 | 0.000 | 0.000 | 0.000 | 58.2 | 1.2 |
| 15.6 | 0.014 | 0.000 | 0.001 | 0.001 | 0.000 | 0.000 | 0.000 | 0.000 | 0.000 | 0.001 | 0.001 | 44.7 | 1.09 |
| 15.8 | 0.050 | 0.000 | 0.000 | 0.000 | 0.000 | 0.000 | 0.000 | 0.000 | 0.003 | 0.005 | 0.006 | 55.6 | 1.56 |
| 16.0 | 0.074 | 0.000 | 0.000 | 0.000 | 0.000 | 0.000 | 0.000 | 0.000 | 0.005 | 0.007 | 0.009 | 72.5 | 2.09 |
| 16.2 | 0.073 | 0.000 | 0.000 | 0.000 | 0.000 | 0.000 | 0.000 | 0.000 | 0.006 | 0.006 | 0.009 | 72.3 | 2.1 |
| 16.4 | 0.051 | 0.000 | 0.000 | 0.000 | 0.000 | 0.000 | 0.000 | 0.000 | 0.005 | 0.004 | 0.007 | 51.6 | 1.5 |
| 16.6 | 0.009 | 0.000 | 0.000 | 0.000 | 0.000 | 0.000 | 0.000 | 0.000 | 0.001 | 0.001 | 0.001 | 23.9 | 0.696 |

The peaks at 1.5 keV are below. A peak's place in LAK is the energy that has the same share of the electrons above it.

| Phase | Binding energy (eV) | In LAK (eV) | Height (b/eV per atom) | Made of |
| --- | --- | --- | --- | --- |
| S2 | 1.9 ± 0.1 | 2.0 | 487 | Te p 72%, Ta d 22% |
| S2 | 11.3 ± <0.1 | 11.3 | 423 | Te s 94% |
| S2 | 16.1 ± 0.5 | 16.6 | 75.2 | N s 65%, Ta d 17%, Ta p 11% |

### Al2Te3, a competing phase

In r²SCAN, on a 4×2×2 mesh, the highest filled level is at 3.3874 eV. The settings and the last cycles are below, and then, as a sample of VASP's projections, those of the highest filled band at the first k-point. The atoms are 16 Al, 24 Te, in that order.

```
ENCUT = 500
ISMEAR = 0
SIGMA = 0.03
METAGGA = R2SCAN
LORBIT = 1
RWIGS = 1.21 1.38

       N       E                     dE             d eps       ncg     rms          rms(c)
DAV:   9    -0.739893134259E+03    0.22215E-03   -0.20414E-04  3024   0.358E-02    0.937E-02
DAV:  10    -0.739893162943E+03   -0.28684E-04   -0.14466E-04  2984   0.199E-02
   1 F= -.73989316E+03 E0= -.73989316E+03  d E =-.281535E-17

band    96 # energy    3.38738248 # occ.  2.00000000
ion      s     py     pz     px    dxy    dyz    dz2    dxz  x2-y2    tot
    1  0.000  0.000  0.000  0.000  0.000  0.000  0.000  0.001  0.001  0.002
    2  0.000  0.000  0.000  0.000  0.000  0.000  0.000  0.001  0.001  0.002
    3  0.000  0.000  0.000  0.000  0.000  0.000  0.000  0.001  0.001  0.002
    4  0.000  0.000  0.000  0.000  0.000  0.000  0.000  0.001  0.001  0.002
    5  0.000  0.000  0.000  0.000  0.000  0.000  0.000  0.000  0.001  0.002
    6  0.000  0.000  0.000  0.000  0.000  0.000  0.000  0.000  0.001  0.002
    7  0.000  0.000  0.000  0.000  0.000  0.000  0.000  0.000  0.001  0.002
    8  0.000  0.000  0.000  0.000  0.000  0.000  0.000  0.000  0.001  0.002
    9  0.000  0.000  0.000  0.000  0.000  0.000  0.000  0.001  0.001  0.002
   10  0.000  0.000  0.000  0.000  0.000  0.000  0.000  0.001  0.001  0.002
   11  0.000  0.000  0.000  0.000  0.000  0.000  0.000  0.001  0.001  0.002
   12  0.000  0.000  0.000  0.000  0.000  0.000  0.000  0.001  0.001  0.002
   13  0.000  0.000  0.000  0.000  0.000  0.000  0.000  0.000  0.001  0.002
   14  0.000  0.000  0.000  0.000  0.000  0.000  0.000  0.000  0.001  0.002
   15  0.000  0.000  0.000  0.000  0.000  0.000  0.000  0.000  0.001  0.002
   16  0.000  0.000  0.000  0.000  0.000  0.000  0.000  0.000  0.001  0.002
   17  0.000  0.000  0.000  0.014  0.000  0.000  0.000  0.000  0.000  0.014
   18  0.000  0.000  0.000  0.014  0.000  0.000  0.000  0.000  0.000  0.014
   19  0.000  0.000  0.000  0.014  0.000  0.000  0.000  0.000  0.000  0.014
   20  0.000  0.000  0.000  0.014  0.000  0.000  0.000  0.000  0.000  0.014
   21  0.000  0.001  0.000  0.039  0.000  0.000  0.000  0.000  0.000  0.040
   22  0.000  0.001  0.000  0.039  0.000  0.000  0.000  0.000  0.000  0.040
   23  0.000  0.001  0.000  0.039  0.000  0.000  0.000  0.000  0.000  0.040
   24  0.000  0.001  0.000  0.039  0.000  0.000  0.000  0.000  0.000  0.040
   25  0.000  0.000  0.000  0.012  0.000  0.000  0.000  0.000  0.000  0.013
   26  0.000  0.000  0.000  0.012  0.000  0.000  0.000  0.000  0.000  0.013
   27  0.000  0.000  0.000  0.012  0.000  0.000  0.000  0.000  0.000  0.013
   28  0.000  0.000  0.000  0.012  0.000  0.000  0.000  0.000  0.000  0.013
   29  0.000  0.001  0.000  0.036  0.000  0.000  0.000  0.000  0.000  0.037
   30  0.000  0.001  0.000  0.036  0.000  0.000  0.000  0.000  0.000  0.037
   31  0.000  0.001  0.000  0.036  0.000  0.000  0.000  0.000  0.000  0.037
   32  0.000  0.001  0.000  0.036  0.000  0.000  0.000  0.000  0.000  0.037
   33  0.000  0.000  0.000  0.013  0.000  0.000  0.000  0.000  0.000  0.013
   34  0.000  0.000  0.000  0.013  0.000  0.000  0.000  0.000  0.000  0.013
   35  0.000  0.000  0.000  0.013  0.000  0.000  0.000  0.000  0.000  0.013
   36  0.000  0.000  0.000  0.013  0.000  0.000  0.000  0.000  0.000  0.013
   37  0.000  0.000  0.000  0.012  0.000  0.000  0.000  0.000  0.000  0.013
   38  0.000  0.000  0.000  0.012  0.000  0.000  0.000  0.000  0.000  0.013
   39  0.000  0.000  0.000  0.012  0.000  0.000  0.000  0.000  0.000  0.013
   40  0.000  0.000  0.000  0.012  0.000  0.000  0.000  0.000  0.000  0.013
tot    0.002  0.011  0.001  0.507  0.004  0.000  0.000  0.010  0.015  0.551
```

In LAK, on a 4×2×2 mesh, the highest filled level is at 3.6276 eV. The settings and the last cycles are below, and then, as a sample of VASP's projections, those of the highest filled band at the first k-point. The atoms are 16 Al, 24 Te, in that order.

```
ENCUT = 500
ISMEAR = 0
SIGMA = 0.03
METAGGA = LAK
LORBIT = 1
RWIGS = 1.21 1.38

       N       E                     dE             d eps       ncg     rms          rms(c)
DAV:   9     0.677166429769E+03    0.26798E-03   -0.15827E-04  3136   0.450E-02    0.349E-01
DAV:  10     0.677166426448E+03   -0.33214E-05   -0.85398E-05  1960   0.189E-02
   1 F= 0.67716643E+03 E0= 0.67716643E+03  d E =-.212680E-14

band    96 # energy    3.62756608 # occ.  2.00000000
ion      s     py     pz     px    dxy    dyz    dz2    dxz  x2-y2    tot
    1  0.000  0.000  0.000  0.000  0.000  0.000  0.000  0.001  0.001  0.002
    2  0.000  0.000  0.000  0.000  0.000  0.000  0.000  0.001  0.001  0.002
    3  0.000  0.000  0.000  0.000  0.000  0.000  0.000  0.001  0.001  0.002
    4  0.000  0.000  0.000  0.000  0.000  0.000  0.000  0.001  0.001  0.002
    5  0.000  0.000  0.000  0.000  0.000  0.000  0.000  0.000  0.001  0.002
    6  0.000  0.000  0.000  0.000  0.000  0.000  0.000  0.000  0.001  0.002
    7  0.000  0.000  0.000  0.000  0.000  0.000  0.000  0.000  0.001  0.002
    8  0.000  0.000  0.000  0.000  0.000  0.000  0.000  0.000  0.001  0.002
    9  0.000  0.000  0.000  0.000  0.000  0.000  0.000  0.001  0.001  0.002
   10  0.000  0.000  0.000  0.000  0.000  0.000  0.000  0.001  0.001  0.002
   11  0.000  0.000  0.000  0.000  0.000  0.000  0.000  0.001  0.001  0.002
   12  0.000  0.000  0.000  0.000  0.000  0.000  0.000  0.001  0.001  0.002
   13  0.000  0.000  0.000  0.000  0.000  0.000  0.000  0.000  0.001  0.002
   14  0.000  0.000  0.000  0.000  0.000  0.000  0.000  0.000  0.001  0.002
   15  0.000  0.000  0.000  0.000  0.000  0.000  0.000  0.000  0.001  0.002
   16  0.000  0.000  0.000  0.000  0.000  0.000  0.000  0.000  0.001  0.002
   17  0.000  0.000  0.000  0.014  0.000  0.000  0.000  0.000  0.000  0.014
   18  0.000  0.000  0.000  0.014  0.000  0.000  0.000  0.000  0.000  0.014
   19  0.000  0.000  0.000  0.014  0.000  0.000  0.000  0.000  0.000  0.014
   20  0.000  0.000  0.000  0.014  0.000  0.000  0.000  0.000  0.000  0.014
   21  0.000  0.001  0.000  0.039  0.000  0.000  0.000  0.000  0.000  0.040
   22  0.000  0.001  0.000  0.039  0.000  0.000  0.000  0.000  0.000  0.040
   23  0.000  0.001  0.000  0.039  0.000  0.000  0.000  0.000  0.000  0.040
   24  0.000  0.001  0.000  0.039  0.000  0.000  0.000  0.000  0.000  0.040
   25  0.000  0.000  0.000  0.012  0.000  0.000  0.000  0.000  0.000  0.013
   26  0.000  0.000  0.000  0.012  0.000  0.000  0.000  0.000  0.000  0.013
   27  0.000  0.000  0.000  0.012  0.000  0.000  0.000  0.000  0.000  0.013
   28  0.000  0.000  0.000  0.012  0.000  0.000  0.000  0.000  0.000  0.013
   29  0.000  0.001  0.000  0.035  0.000  0.000  0.000  0.000  0.000  0.036
   30  0.000  0.001  0.000  0.035  0.000  0.000  0.000  0.000  0.000  0.036
   31  0.000  0.001  0.000  0.035  0.000  0.000  0.000  0.000  0.000  0.036
   32  0.000  0.001  0.000  0.035  0.000  0.000  0.000  0.000  0.000  0.036
   33  0.000  0.000  0.000  0.013  0.000  0.000  0.000  0.000  0.000  0.013
   34  0.000  0.000  0.000  0.013  0.000  0.000  0.000  0.000  0.000  0.013
   35  0.000  0.000  0.000  0.013  0.000  0.000  0.000  0.000  0.000  0.013
   36  0.000  0.000  0.000  0.013  0.000  0.000  0.000  0.000  0.000  0.013
   37  0.000  0.000  0.000  0.012  0.000  0.000  0.000  0.000  0.000  0.013
   38  0.000  0.000  0.000  0.012  0.000  0.000  0.000  0.000  0.000  0.013
   39  0.000  0.000  0.000  0.012  0.000  0.000  0.000  0.000  0.000  0.013
   40  0.000  0.000  0.000  0.012  0.000  0.000  0.000  0.000  0.000  0.013
tot    0.002  0.011  0.001  0.503  0.004  0.000  0.000  0.010  0.016  0.547
```

The filled states of r²SCAN, per eV and atom, summed from VASP's projections with a Gaussian of standard deviation 0.15 eV, and the two spectra in barns per eV and atom, are below. Rows with next to no filled states are left out.

| Binding energy (eV) | Al s | Al p | Al d | Te s | Te p | Te d | At 1.5 keV | At 6 keV |
| --- | --- | --- | --- | --- | --- | --- | --- | --- |
| -0.4 | 0.000 | 0.000 | 0.000 | 0.000 | 0.001 | 0.000 | 11.9 | 0.547 |
| -0.2 | 0.000 | 0.000 | 0.001 | 0.000 | 0.016 | 0.000 | 47.7 | 2.19 |
| 0.0 | 0.001 | 0.003 | 0.003 | 0.001 | 0.093 | 0.001 | 124 | 5.71 |
| 0.2 | 0.003 | 0.007 | 0.006 | 0.003 | 0.207 | 0.002 | 226 | 10.4 |
| 0.4 | 0.004 | 0.013 | 0.009 | 0.006 | 0.327 | 0.003 | 300 | 13.8 |
| 0.6 | 0.003 | 0.014 | 0.008 | 0.005 | 0.291 | 0.002 | 308 | 14.2 |
| 0.8 | 0.002 | 0.016 | 0.006 | 0.004 | 0.200 | 0.001 | 304 | 14 |
| 1.0 | 0.002 | 0.030 | 0.009 | 0.008 | 0.298 | 0.002 | 358 | 16.4 |
| 1.2 | 0.004 | 0.044 | 0.012 | 0.010 | 0.413 | 0.003 | 447 | 20.5 |
| 1.4 | 0.006 | 0.056 | 0.014 | 0.010 | 0.475 | 0.004 | 511 | 23.3 |
| 1.6 | 0.007 | 0.063 | 0.013 | 0.010 | 0.475 | 0.004 | 522 | 23.8 |
| 1.8 | 0.007 | 0.065 | 0.011 | 0.011 | 0.432 | 0.005 | 491 | 22.4 |
| 2.0 | 0.008 | 0.063 | 0.009 | 0.010 | 0.379 | 0.005 | 439 | 20 |
| 2.2 | 0.008 | 0.056 | 0.007 | 0.009 | 0.318 | 0.004 | 386 | 17.5 |
| 2.4 | 0.008 | 0.052 | 0.006 | 0.008 | 0.280 | 0.004 | 354 | 16.1 |
| 2.6 | 0.009 | 0.062 | 0.006 | 0.009 | 0.299 | 0.005 | 341 | 15.4 |
| 2.8 | 0.011 | 0.060 | 0.005 | 0.010 | 0.283 | 0.004 | 321 | 14.5 |
| 3.0 | 0.010 | 0.050 | 0.003 | 0.009 | 0.228 | 0.003 | 285 | 12.8 |
| 3.2 | 0.009 | 0.048 | 0.003 | 0.007 | 0.203 | 0.003 | 248 | 11.2 |
| 3.4 | 0.007 | 0.045 | 0.002 | 0.006 | 0.180 | 0.003 | 215 | 9.69 |
| 3.6 | 0.006 | 0.042 | 0.002 | 0.006 | 0.157 | 0.003 | 178 | 8.03 |
| 3.8 | 0.005 | 0.028 | 0.001 | 0.006 | 0.103 | 0.002 | 135 | 6.11 |
| 4.0 | 0.013 | 0.012 | 0.001 | 0.010 | 0.054 | 0.001 | 104 | 4.78 |
| 4.2 | 0.025 | 0.005 | 0.001 | 0.017 | 0.046 | 0.001 | 105 | 4.89 |
| 4.4 | 0.037 | 0.005 | 0.001 | 0.024 | 0.060 | 0.001 | 142 | 6.62 |
| 4.6 | 0.070 | 0.007 | 0.001 | 0.044 | 0.104 | 0.003 | 197 | 9.2 |
| 4.8 | 0.095 | 0.007 | 0.002 | 0.052 | 0.129 | 0.004 | 239 | 11 |
| 5.0 | 0.094 | 0.006 | 0.002 | 0.043 | 0.120 | 0.004 | 254 | 11.5 |
| 5.2 | 0.108 | 0.007 | 0.002 | 0.038 | 0.129 | 0.004 | 260 | 11.5 |
| 5.4 | 0.129 | 0.008 | 0.001 | 0.028 | 0.148 | 0.005 | 248 | 10.6 |
| 5.6 | 0.106 | 0.007 | 0.001 | 0.013 | 0.118 | 0.004 | 190 | 7.98 |
| 5.8 | 0.038 | 0.003 | 0.000 | 0.003 | 0.042 | 0.002 | 104 | 4.29 |
| 6.0 | 0.006 | 0.000 | 0.000 | 0.000 | 0.007 | 0.000 | 37.9 | 1.55 |
| 6.2 | 0.000 | 0.000 | 0.000 | 0.000 | 0.000 | 0.000 | 8.95 | 0.363 |
| 9.8 | 0.000 | 0.000 | 0.000 | 0.001 | 0.000 | 0.000 | 32.6 | 2.22 |
| 10.0 | 0.001 | 0.001 | 0.000 | 0.039 | 0.000 | 0.000 | 129 | 8.75 |
| 10.2 | 0.004 | 0.009 | 0.002 | 0.279 | 0.003 | 0.000 | 297 | 20.2 |
| 10.4 | 0.010 | 0.017 | 0.004 | 0.518 | 0.006 | 0.000 | 426 | 28.9 |
| 10.6 | 0.010 | 0.012 | 0.002 | 0.367 | 0.005 | 0.000 | 439 | 29.8 |
| 10.8 | 0.005 | 0.010 | 0.002 | 0.318 | 0.003 | 0.000 | 438 | 29.8 |
| 11.0 | 0.007 | 0.015 | 0.003 | 0.497 | 0.004 | 0.000 | 475 | 32.3 |
| 11.2 | 0.015 | 0.012 | 0.003 | 0.447 | 0.005 | 0.000 | 476 | 32.2 |
| 11.4 | 0.020 | 0.009 | 0.002 | 0.380 | 0.005 | 0.000 | 417 | 28 |
| 11.6 | 0.021 | 0.005 | 0.001 | 0.267 | 0.005 | 0.000 | 340 | 22.7 |
| 11.8 | 0.026 | 0.004 | 0.000 | 0.236 | 0.005 | 0.000 | 275 | 18.2 |
| 12.0 | 0.024 | 0.002 | 0.000 | 0.190 | 0.004 | 0.000 | 210 | 13.8 |
| 12.2 | 0.015 | 0.001 | 0.000 | 0.107 | 0.002 | 0.000 | 131 | 8.56 |
| 12.4 | 0.003 | 0.000 | 0.000 | 0.024 | 0.000 | 0.000 | 58.2 | 3.8 |
| 12.6 | 0.000 | 0.000 | 0.000 | 0.002 | 0.000 | 0.000 | 16.8 | 1.1 |

The peaks at 1.5 keV are below. A peak's place in LAK is the energy that has the same share of the electrons above it.

| Phase | Binding energy (eV) | In LAK (eV) | Height (b/eV per atom) | Made of |
| --- | --- | --- | --- | --- |
| Al2Te3 | 1.5 ± <0.1 | 1.5 | 523 | Te p 95% |
| Al2Te3 | 5.2 ± 0.1 | 5.3 | 260 | Te p 55%, Al s 30%, Te s 15% |
| Al2Te3 | 11.1 ± <0.1 | 11.1 | 484 | Te s 97% |

### TaTe3, a competing phase

In r²SCAN, on a 10×4×4 mesh, the Fermi level is at 7.5721 eV. The settings and the last cycles are below, and then, as a sample of VASP's projections, those of the highest filled band at the first k-point. The atoms are 12 Te, 4 Ta, in that order.

```
ENCUT = 500
ISMEAR = 0
SIGMA = 0.1
METAGGA = R2SCAN
LORBIT = 1
RWIGS = 1.38 1.45

       N       E                     dE             d eps       ncg     rms          rms(c)
DAV:   7    -0.514583752216E+03   -0.43667E-04   -0.68006E-04 12595   0.696E-02    0.131E-01
DAV:   8    -0.514583747222E+03    0.49939E-05   -0.40331E-05  8160   0.219E-02
   1 F= -.51458375E+03 E0= -.51457585E+03  d E =-.157943E-01

band    61 # energy    7.44528303 # occ.  1.92719348
ion      s     py     pz     px    dxy    dyz    dz2    dxz  x2-y2  fy3x2   fxyz   fyz2    fz3   fxz2   fzx2    fx3    tot
    1  0.000  0.046  0.000  0.000  0.002  0.001  0.000  0.000  0.000  0.000  0.000  0.000  0.000  0.000  0.000  0.000  0.049
    2  0.000  0.046  0.000  0.000  0.002  0.001  0.000  0.000  0.000  0.000  0.000  0.000  0.000  0.000  0.000  0.000  0.049
    3  0.000  0.000  0.000  0.000  0.000  0.000  0.000  0.000  0.000  0.000  0.000  0.000  0.000  0.000  0.000  0.000  0.001
    4  0.000  0.000  0.000  0.000  0.000  0.000  0.000  0.000  0.000  0.000  0.000  0.000  0.000  0.000  0.000  0.000  0.001
    5  0.000  0.006  0.000  0.000  0.000  0.000  0.000  0.000  0.000  0.000  0.000  0.000  0.000  0.000  0.000  0.000  0.007
    6  0.000  0.006  0.000  0.000  0.000  0.000  0.000  0.000  0.000  0.000  0.000  0.000  0.000  0.000  0.000  0.000  0.007
    7  0.000  0.072  0.000  0.000  0.003  0.000  0.000  0.000  0.000  0.000  0.000  0.000  0.000  0.000  0.000  0.000  0.075
    8  0.000  0.072  0.000  0.000  0.003  0.000  0.000  0.000  0.000  0.000  0.000  0.000  0.000  0.000  0.000  0.000  0.075
    9  0.000  0.068  0.000  0.000  0.000  0.000  0.000  0.000  0.000  0.000  0.000  0.000  0.000  0.000  0.000  0.000  0.069
   10  0.000  0.068  0.000  0.000  0.000  0.000  0.000  0.000  0.000  0.000  0.000  0.000  0.000  0.000  0.000  0.000  0.069
   11  0.000  0.063  0.000  0.000  0.000  0.000  0.000  0.000  0.000  0.000  0.000  0.000  0.000  0.000  0.000  0.000  0.063
   12  0.000  0.063  0.000  0.000  0.000  0.000  0.000  0.000  0.000  0.000  0.000  0.000  0.000  0.000  0.000  0.000  0.063
   13  0.000  0.006  0.000  0.000  0.005  0.004  0.000  0.000  0.000  0.000  0.001  0.001  0.000  0.000  0.000  0.000  0.017
   14  0.000  0.006  0.000  0.000  0.005  0.004  0.000  0.000  0.000  0.000  0.001  0.001  0.000  0.000  0.000  0.000  0.017
   15  0.000  0.008  0.000  0.000  0.030  0.011  0.000  0.000  0.000  0.001  0.001  0.000  0.000  0.000  0.000  0.000  0.051
   16  0.000  0.008  0.000  0.000  0.030  0.011  0.000  0.000  0.000  0.001  0.001  0.000  0.000  0.000  0.000  0.000  0.051
tot    0.000  0.539  0.000  0.000  0.079  0.033  0.000  0.000  0.000  0.004  0.005  0.003  0.000  0.000  0.000  0.000  0.663
```

In LAK, on a 10×4×4 mesh, the Fermi level is at 7.9575 eV. The settings and the last cycles are below, and then, as a sample of VASP's projections, those of the highest filled band at the first k-point. The atoms are 12 Te, 4 Ta, in that order.

```
ENCUT = 500
ISMEAR = 0
SIGMA = 0.1
METAGGA = LAK
LORBIT = 1
RWIGS = 1.38 1.45

       N       E                     dE             d eps       ncg     rms          rms(c)
DAV:   8     0.548116800502E+03   -0.68567E-04   -0.19313E-04  9864   0.564E-02    0.952E-02
DAV:   9     0.548116791837E+03   -0.86649E-05   -0.78956E-05  9888   0.295E-02
   1 F= 0.54811679E+03 E0= 0.54812432E+03  d E =-.150499E-01

band    61 # energy    7.82318635 # occ.  1.94245088
ion      s     py     pz     px    dxy    dyz    dz2    dxz  x2-y2  fy3x2   fxyz   fyz2    fz3   fxz2   fzx2    fx3    tot
    1  0.000  0.045  0.000  0.000  0.002  0.001  0.000  0.000  0.000  0.000  0.000  0.000  0.000  0.000  0.000  0.000  0.048
    2  0.000  0.045  0.000  0.000  0.002  0.001  0.000  0.000  0.000  0.000  0.000  0.000  0.000  0.000  0.000  0.000  0.048
    3  0.000  0.000  0.000  0.000  0.000  0.000  0.000  0.000  0.000  0.000  0.000  0.000  0.000  0.000  0.000  0.000  0.001
    4  0.000  0.000  0.000  0.000  0.000  0.000  0.000  0.000  0.000  0.000  0.000  0.000  0.000  0.000  0.000  0.000  0.001
    5  0.000  0.005  0.000  0.000  0.000  0.000  0.000  0.000  0.000  0.000  0.000  0.000  0.000  0.000  0.000  0.000  0.006
    6  0.000  0.005  0.000  0.000  0.000  0.000  0.000  0.000  0.000  0.000  0.000  0.000  0.000  0.000  0.000  0.000  0.006
    7  0.000  0.071  0.000  0.000  0.003  0.000  0.000  0.000  0.000  0.000  0.000  0.000  0.000  0.000  0.000  0.000  0.074
    8  0.000  0.071  0.000  0.000  0.003  0.000  0.000  0.000  0.000  0.000  0.000  0.000  0.000  0.000  0.000  0.000  0.074
    9  0.000  0.067  0.000  0.000  0.000  0.000  0.000  0.000  0.000  0.000  0.000  0.000  0.000  0.000  0.000  0.000  0.067
   10  0.000  0.067  0.000  0.000  0.000  0.000  0.000  0.000  0.000  0.000  0.000  0.000  0.000  0.000  0.000  0.000  0.067
   11  0.000  0.061  0.000  0.000  0.000  0.000  0.000  0.000  0.000  0.000  0.000  0.000  0.000  0.000  0.000  0.000  0.061
   12  0.000  0.061  0.000  0.000  0.000  0.000  0.000  0.000  0.000  0.000  0.000  0.000  0.000  0.000  0.000  0.000  0.061
   13  0.000  0.006  0.000  0.000  0.006  0.004  0.000  0.000  0.000  0.000  0.001  0.001  0.000  0.000  0.000  0.000  0.019
   14  0.000  0.006  0.000  0.000  0.006  0.004  0.000  0.000  0.000  0.000  0.001  0.001  0.000  0.000  0.000  0.000  0.019
   15  0.000  0.009  0.000  0.000  0.031  0.010  0.000  0.000  0.000  0.001  0.001  0.000  0.000  0.000  0.000  0.000  0.052
   16  0.000  0.009  0.000  0.000  0.031  0.010  0.000  0.000  0.000  0.001  0.001  0.000  0.000  0.000  0.000  0.000  0.052
tot    0.000  0.529  0.000  0.000  0.083  0.033  0.000  0.000  0.000  0.005  0.005  0.003  0.000  0.000  0.000  0.000  0.658
```

The filled states of r²SCAN, per eV and atom, summed from VASP's projections with a Gaussian of standard deviation 0.15 eV, and the two spectra in barns per eV and atom, are below. Rows with next to no filled states are left out.

| Binding energy (eV) | Te s | Te p | Te d | Ta s | Ta p | Ta d | At 1.5 keV | At 6 keV |
| --- | --- | --- | --- | --- | --- | --- | --- | --- |
| -0.4 | 0.000 | 0.000 | 0.000 | 0.000 | 0.000 | 0.000 | 12.5 | 0.491 |
| -0.2 | 0.000 | 0.008 | 0.001 | 0.000 | 0.000 | 0.006 | 47.2 | 1.87 |
| 0.0 | 0.002 | 0.042 | 0.003 | 0.001 | 0.002 | 0.031 | 118 | 4.72 |
| 0.2 | 0.006 | 0.101 | 0.006 | 0.001 | 0.004 | 0.060 | 210 | 8.49 |
| 0.4 | 0.008 | 0.151 | 0.008 | 0.002 | 0.005 | 0.079 | 295 | 12 |
| 0.6 | 0.009 | 0.179 | 0.009 | 0.002 | 0.005 | 0.088 | 363 | 14.8 |
| 0.8 | 0.012 | 0.213 | 0.010 | 0.002 | 0.006 | 0.110 | 416 | 17 |
| 1.0 | 0.012 | 0.214 | 0.009 | 0.003 | 0.007 | 0.116 | 459 | 18.7 |
| 1.2 | 0.011 | 0.233 | 0.009 | 0.003 | 0.008 | 0.127 | 510 | 20.8 |
| 1.4 | 0.014 | 0.299 | 0.011 | 0.003 | 0.011 | 0.149 | 561 | 22.9 |
| 1.6 | 0.013 | 0.297 | 0.011 | 0.003 | 0.011 | 0.146 | 583 | 23.9 |
| 1.8 | 0.012 | 0.275 | 0.010 | 0.002 | 0.010 | 0.138 | 594 | 24.3 |
| 2.0 | 0.012 | 0.304 | 0.011 | 0.003 | 0.012 | 0.155 | 632 | 25.8 |
| 2.2 | 0.014 | 0.354 | 0.013 | 0.003 | 0.013 | 0.183 | 678 | 27.7 |
| 2.4 | 0.013 | 0.343 | 0.012 | 0.004 | 0.013 | 0.171 | 701 | 28.7 |
| 2.6 | 0.013 | 0.357 | 0.012 | 0.005 | 0.014 | 0.167 | 715 | 29.5 |
| 2.8 | 0.015 | 0.395 | 0.014 | 0.007 | 0.017 | 0.174 | 719 | 29.9 |
| 3.0 | 0.016 | 0.374 | 0.013 | 0.007 | 0.016 | 0.155 | 673 | 28.3 |
| 3.2 | 0.017 | 0.312 | 0.010 | 0.006 | 0.015 | 0.111 | 585 | 25 |
| 3.4 | 0.017 | 0.274 | 0.008 | 0.006 | 0.013 | 0.084 | 502 | 21.8 |
| 3.6 | 0.016 | 0.259 | 0.007 | 0.006 | 0.013 | 0.070 | 448 | 19.7 |
| 3.8 | 0.015 | 0.245 | 0.007 | 0.007 | 0.012 | 0.065 | 413 | 18.2 |
| 4.0 | 0.014 | 0.221 | 0.006 | 0.008 | 0.010 | 0.060 | 388 | 17.2 |
| 4.2 | 0.016 | 0.220 | 0.006 | 0.009 | 0.009 | 0.058 | 374 | 16.7 |
| 4.4 | 0.019 | 0.217 | 0.006 | 0.009 | 0.009 | 0.053 | 365 | 16.5 |
| 4.6 | 0.018 | 0.218 | 0.005 | 0.010 | 0.010 | 0.047 | 359 | 16.4 |
| 4.8 | 0.019 | 0.218 | 0.005 | 0.013 | 0.010 | 0.042 | 355 | 16.3 |
| 5.0 | 0.019 | 0.224 | 0.004 | 0.012 | 0.011 | 0.040 | 350 | 16.2 |
| 5.2 | 0.018 | 0.216 | 0.004 | 0.012 | 0.011 | 0.035 | 339 | 15.8 |
| 5.4 | 0.017 | 0.203 | 0.003 | 0.015 | 0.009 | 0.031 | 332 | 15.6 |
| 5.6 | 0.018 | 0.221 | 0.004 | 0.021 | 0.007 | 0.034 | 328 | 15.5 |
| 5.8 | 0.017 | 0.208 | 0.003 | 0.028 | 0.005 | 0.030 | 306 | 14.7 |
| 6.0 | 0.013 | 0.163 | 0.003 | 0.031 | 0.003 | 0.020 | 259 | 12.6 |
| 6.2 | 0.010 | 0.130 | 0.002 | 0.030 | 0.002 | 0.015 | 196 | 9.64 |
| 6.4 | 0.006 | 0.079 | 0.001 | 0.019 | 0.001 | 0.009 | 124 | 6.16 |
| 6.6 | 0.002 | 0.021 | 0.000 | 0.005 | 0.000 | 0.002 | 58.2 | 2.9 |
| 6.8 | 0.000 | 0.002 | 0.000 | 0.001 | 0.000 | 0.000 | 18.3 | 0.917 |
| 9.8 | 0.001 | 0.000 | 0.000 | 0.000 | 0.000 | 0.000 | 17.4 | 1.16 |
| 10.0 | 0.020 | 0.000 | 0.000 | 0.000 | 0.000 | 0.001 | 69.2 | 4.62 |
| 10.2 | 0.143 | 0.002 | 0.000 | 0.000 | 0.000 | 0.005 | 163 | 10.9 |
| 10.4 | 0.266 | 0.004 | 0.001 | 0.000 | 0.001 | 0.009 | 246 | 16.4 |
| 10.6 | 0.230 | 0.004 | 0.001 | 0.000 | 0.002 | 0.007 | 282 | 18.8 |
| 10.8 | 0.238 | 0.005 | 0.001 | 0.001 | 0.002 | 0.007 | 315 | 21.1 |
| 11.0 | 0.336 | 0.008 | 0.001 | 0.001 | 0.002 | 0.010 | 368 | 24.6 |
| 11.2 | 0.367 | 0.008 | 0.001 | 0.001 | 0.003 | 0.011 | 402 | 26.9 |
| 11.4 | 0.349 | 0.007 | 0.001 | 0.001 | 0.004 | 0.011 | 397 | 26.6 |
| 11.6 | 0.293 | 0.007 | 0.001 | 0.002 | 0.004 | 0.008 | 382 | 25.6 |
| 11.8 | 0.340 | 0.008 | 0.001 | 0.002 | 0.006 | 0.009 | 379 | 25.5 |
| 12.0 | 0.321 | 0.008 | 0.001 | 0.003 | 0.006 | 0.007 | 368 | 24.8 |
| 12.2 | 0.283 | 0.007 | 0.001 | 0.003 | 0.006 | 0.005 | 342 | 23.1 |
| 12.4 | 0.262 | 0.007 | 0.001 | 0.003 | 0.006 | 0.004 | 322 | 21.7 |
| 12.6 | 0.270 | 0.008 | 0.001 | 0.003 | 0.006 | 0.004 | 307 | 20.8 |
| 12.8 | 0.260 | 0.008 | 0.001 | 0.005 | 0.005 | 0.003 | 277 | 18.7 |
| 13.0 | 0.168 | 0.006 | 0.000 | 0.005 | 0.003 | 0.002 | 228 | 15.5 |
| 13.2 | 0.154 | 0.005 | 0.000 | 0.007 | 0.002 | 0.001 | 193 | 13.1 |
| 13.4 | 0.157 | 0.005 | 0.000 | 0.008 | 0.002 | 0.001 | 169 | 11.6 |
| 13.6 | 0.117 | 0.004 | 0.000 | 0.007 | 0.001 | 0.000 | 136 | 9.33 |
| 13.8 | 0.074 | 0.002 | 0.000 | 0.005 | 0.001 | 0.000 | 98.6 | 6.77 |
| 14.0 | 0.059 | 0.001 | 0.000 | 0.004 | 0.000 | 0.000 | 67.3 | 4.63 |
| 14.2 | 0.034 | 0.001 | 0.000 | 0.003 | 0.000 | 0.000 | 39.9 | 2.75 |
| 14.4 | 0.006 | 0.000 | 0.000 | 0.000 | 0.000 | 0.000 | 16.9 | 1.16 |

The peaks at 1.5 keV are below. A peak's place in LAK is the energy that has the same share of the electrons above it.

| Phase | Binding energy (eV) | In LAK (eV) | Height (b/eV per atom) | Made of |
| --- | --- | --- | --- | --- |
| TaTe3 | 2.7 ± 0.1 | 2.8 | 720 | Te p 56%, Ta d 38% |
| TaTe3 | 11.3 ± <0.1 | 11.3 | 404 | Te s 92% |

### TaTe2, a competing phase

In r²SCAN, on a 5×5×4 mesh, the Fermi level is at 7.4639 eV. The settings and the last cycles are below, and then, as a sample of VASP's projections, those of the highest filled band at the first k-point. The atoms are 18 Te, 9 Ta, in that order.

```
ENCUT = 500
ISMEAR = 0
SIGMA = 0.1
METAGGA = R2SCAN
LORBIT = 1
RWIGS = 1.38 1.45

       N       E                     dE             d eps       ncg     rms          rms(c)
DAV:   8    -0.928503400839E+03    0.88460E-04   -0.12538E-03 11940   0.802E-02    0.870E-02
DAV:   9    -0.928503387248E+03    0.13591E-04   -0.19369E-04 10044   0.370E-02
   1 F= -.92850339E+03 E0= -.92848546E+03  d E =-.358493E-01

band   113 # energy    7.19237373 # occ.  1.99987697
ion      s     py     pz     px    dxy    dyz    dz2    dxz  x2-y2  fy3x2   fxyz   fyz2    fz3   fxz2   fzx2    fx3    tot
    1  0.000  0.000  0.000  0.017  0.000  0.000  0.000  0.000  0.001  0.000  0.000  0.000  0.000  0.000  0.000  0.000  0.020
    2  0.000  0.000  0.000  0.017  0.000  0.000  0.000  0.000  0.001  0.000  0.000  0.000  0.000  0.000  0.000  0.000  0.020
    3  0.000  0.000  0.000  0.017  0.000  0.000  0.000  0.000  0.001  0.000  0.000  0.000  0.000  0.000  0.000  0.000  0.020
    4  0.000  0.000  0.000  0.017  0.000  0.000  0.000  0.000  0.001  0.000  0.000  0.000  0.000  0.000  0.000  0.000  0.020
    5  0.000  0.000  0.001  0.006  0.000  0.000  0.000  0.000  0.002  0.000  0.000  0.000  0.000  0.000  0.000  0.000  0.010
    6  0.000  0.000  0.001  0.006  0.000  0.000  0.000  0.000  0.002  0.000  0.000  0.000  0.000  0.000  0.000  0.000  0.010
    7  0.001  0.000  0.001  0.002  0.000  0.000  0.000  0.000  0.000  0.000  0.000  0.000  0.000  0.000  0.000  0.000  0.004
    8  0.001  0.000  0.001  0.002  0.000  0.000  0.000  0.000  0.000  0.000  0.000  0.000  0.000  0.000  0.000  0.000  0.004
    9  0.001  0.000  0.001  0.002  0.000  0.000  0.000  0.000  0.000  0.000  0.000  0.000  0.000  0.000  0.000  0.000  0.004
   10  0.001  0.000  0.000  0.030  0.000  0.000  0.000  0.000  0.001  0.000  0.000  0.000  0.000  0.000  0.000  0.001  0.033
   11  0.001  0.000  0.000  0.030  0.000  0.000  0.000  0.000  0.001  0.000  0.000  0.000  0.000  0.000  0.000  0.001  0.033
   12  0.000  0.000  0.002  0.031  0.000  0.000  0.000  0.000  0.001  0.000  0.000  0.000  0.000  0.000  0.000  0.000  0.035
   13  0.000  0.000  0.002  0.031  0.000  0.000  0.000  0.000  0.001  0.000  0.000  0.000  0.000  0.000  0.000  0.000  0.035
   14  0.000  0.000  0.002  0.031  0.000  0.000  0.000  0.000  0.001  0.000  0.000  0.000  0.000  0.000  0.000  0.000  0.035
   15  0.000  0.000  0.002  0.031  0.000  0.000  0.000  0.000  0.001  0.000  0.000  0.000  0.000  0.000  0.000  0.000  0.035
   16  0.001  0.000  0.000  0.005  0.000  0.000  0.000  0.000  0.000  0.000  0.000  0.000  0.000  0.000  0.000  0.000  0.006
   17  0.001  0.000  0.000  0.005  0.000  0.000  0.000  0.000  0.000  0.000  0.000  0.000  0.000  0.000  0.000  0.000  0.006
   18  0.001  0.000  0.001  0.002  0.000  0.000  0.000  0.000  0.000  0.000  0.000  0.000  0.000  0.000  0.000  0.000  0.004
   19  0.001  0.000  0.000  0.002  0.000  0.002  0.000  0.005  0.043  0.000  0.000  0.000  0.000  0.000  0.000  0.001  0.054
   20  0.001  0.000  0.000  0.002  0.000  0.002  0.000  0.005  0.043  0.000  0.000  0.000  0.000  0.000  0.000  0.001  0.054
   21  0.001  0.000  0.000  0.002  0.000  0.002  0.000  0.005  0.043  0.000  0.000  0.000  0.000  0.000  0.000  0.001  0.054
   22  0.001  0.000  0.000  0.002  0.000  0.002  0.000  0.005  0.043  0.000  0.000  0.000  0.000  0.000  0.000  0.001  0.054
   23  0.000  0.000  0.001  0.004  0.000  0.000  0.001  0.001  0.032  0.000  0.000  0.000  0.000  0.000  0.000  0.001  0.040
   24  0.000  0.000  0.001  0.004  0.000  0.000  0.001  0.001  0.032  0.000  0.000  0.000  0.000  0.000  0.000  0.001  0.040
   25  0.000  0.000  0.000  0.000  0.000  0.006  0.000  0.000  0.000  0.000  0.000  0.000  0.000  0.000  0.000  0.000  0.007
   26  0.000  0.000  0.000  0.000  0.000  0.006  0.000  0.000  0.000  0.000  0.000  0.000  0.000  0.000  0.000  0.000  0.007
   27  0.000  0.000  0.000  0.000  0.000  0.000  0.000  0.000  0.000  0.000  0.000  0.000  0.000  0.000  0.000  0.000  0.001
tot    0.015  0.000  0.015  0.303  0.001  0.022  0.004  0.022  0.252  0.000  0.000  0.000  0.001  0.001  0.002  0.008  0.646
```

In LAK, on a 5×5×4 mesh, the Fermi level is at 7.8379 eV. The settings and the last cycles are below, and then, as a sample of VASP's projections, those of the highest filled band at the first k-point. The atoms are 18 Te, 9 Ta, in that order.

```
ENCUT = 500
ISMEAR = 0
SIGMA = 0.1
METAGGA = LAK
LORBIT = 1
RWIGS = 1.38 1.45

       N       E                     dE             d eps       ncg     rms          rms(c)
DAV:   8     0.954083627021E+03   -0.45357E-03   -0.91928E-04 11068   0.104E-01    0.162E-01
DAV:   9     0.954083636886E+03    0.98652E-05   -0.25647E-04 11348   0.463E-02
   1 F= 0.95408364E+03 E0= 0.95410192E+03  d E =-.365573E-01

band   113 # energy    7.54365011 # occ.  1.99996844
ion      s     py     pz     px    dxy    dyz    dz2    dxz  x2-y2  fy3x2   fxyz   fyz2    fz3   fxz2   fzx2    fx3    tot
    1  0.000  0.000  0.001  0.012  0.000  0.000  0.000  0.000  0.002  0.000  0.000  0.000  0.000  0.000  0.000  0.000  0.015
    2  0.000  0.000  0.001  0.012  0.000  0.000  0.000  0.000  0.002  0.000  0.000  0.000  0.000  0.000  0.000  0.000  0.015
    3  0.000  0.000  0.001  0.012  0.000  0.000  0.000  0.000  0.002  0.000  0.000  0.000  0.000  0.000  0.000  0.000  0.015
    4  0.000  0.000  0.001  0.012  0.000  0.000  0.000  0.000  0.002  0.000  0.000  0.000  0.000  0.000  0.000  0.000  0.015
    5  0.000  0.000  0.001  0.002  0.000  0.000  0.000  0.000  0.002  0.000  0.000  0.000  0.000  0.000  0.000  0.000  0.005
    6  0.000  0.000  0.001  0.002  0.000  0.000  0.000  0.000  0.002  0.000  0.000  0.000  0.000  0.000  0.000  0.000  0.005
    7  0.001  0.000  0.000  0.003  0.000  0.000  0.000  0.000  0.000  0.000  0.000  0.000  0.000  0.000  0.000  0.000  0.004
    8  0.001  0.000  0.000  0.003  0.000  0.000  0.000  0.000  0.000  0.000  0.000  0.000  0.000  0.000  0.000  0.000  0.004
    9  0.001  0.000  0.000  0.003  0.000  0.000  0.000  0.000  0.000  0.000  0.000  0.000  0.000  0.000  0.000  0.000  0.004
   10  0.001  0.000  0.000  0.023  0.000  0.000  0.000  0.000  0.001  0.000  0.000  0.000  0.000  0.000  0.000  0.001  0.026
   11  0.001  0.000  0.000  0.023  0.000  0.000  0.000  0.000  0.001  0.000  0.000  0.000  0.000  0.000  0.000  0.001  0.026
   12  0.000  0.000  0.001  0.023  0.000  0.000  0.000  0.000  0.001  0.000  0.000  0.000  0.000  0.000  0.000  0.001  0.026
   13  0.000  0.000  0.001  0.023  0.000  0.000  0.000  0.000  0.001  0.000  0.000  0.000  0.000  0.000  0.000  0.001  0.026
   14  0.000  0.000  0.001  0.023  0.000  0.000  0.000  0.000  0.001  0.000  0.000  0.000  0.000  0.000  0.000  0.001  0.026
   15  0.000  0.000  0.001  0.023  0.000  0.000  0.000  0.000  0.001  0.000  0.000  0.000  0.000  0.000  0.000  0.001  0.026
   16  0.001  0.000  0.000  0.005  0.000  0.000  0.000  0.001  0.000  0.000  0.000  0.000  0.000  0.000  0.000  0.000  0.007
   17  0.001  0.000  0.000  0.005  0.000  0.000  0.000  0.001  0.000  0.000  0.000  0.000  0.000  0.000  0.000  0.000  0.007
   18  0.001  0.000  0.000  0.003  0.000  0.000  0.000  0.000  0.000  0.000  0.000  0.000  0.000  0.000  0.000  0.000  0.004
   19  0.001  0.000  0.000  0.001  0.000  0.004  0.000  0.002  0.048  0.000  0.000  0.000  0.000  0.000  0.000  0.000  0.058
   20  0.001  0.000  0.000  0.001  0.000  0.004  0.000  0.002  0.048  0.000  0.000  0.000  0.000  0.000  0.000  0.000  0.058
   21  0.001  0.000  0.000  0.001  0.000  0.004  0.000  0.002  0.048  0.000  0.000  0.000  0.000  0.000  0.000  0.000  0.058
   22  0.001  0.000  0.000  0.001  0.000  0.004  0.000  0.002  0.048  0.000  0.000  0.000  0.000  0.000  0.000  0.000  0.058
   23  0.000  0.000  0.001  0.004  0.000  0.000  0.002  0.008  0.038  0.000  0.000  0.000  0.000  0.000  0.000  0.001  0.054
   24  0.000  0.000  0.001  0.004  0.000  0.000  0.002  0.008  0.038  0.000  0.000  0.000  0.000  0.000  0.000  0.001  0.054
   25  0.000  0.000  0.000  0.000  0.000  0.012  0.000  0.000  0.000  0.000  0.000  0.000  0.000  0.000  0.001  0.000  0.013
   26  0.000  0.000  0.000  0.000  0.000  0.012  0.000  0.000  0.000  0.000  0.000  0.000  0.000  0.000  0.001  0.000  0.013
   27  0.000  0.000  0.001  0.000  0.000  0.000  0.000  0.000  0.000  0.000  0.000  0.000  0.000  0.000  0.000  0.000  0.001
tot    0.015  0.001  0.011  0.220  0.001  0.043  0.007  0.029  0.287  0.000  0.001  0.000  0.001  0.001  0.002  0.008  0.626
```

The filled states of r²SCAN, per eV and atom, summed from VASP's projections with a Gaussian of standard deviation 0.15 eV, and the two spectra in barns per eV and atom, are below. Rows with next to no filled states are left out.

| Binding energy (eV) | Te s | Te p | Te d | Te f | Ta s | Ta p | Ta d | Ta f | At 1.5 keV | At 6 keV |
| --- | --- | --- | --- | --- | --- | --- | --- | --- | --- | --- |
| -0.4 | 0.000 | 0.001 | 0.000 | 0.000 | 0.000 | 0.000 | 0.001 | 0.000 | 20.9 | 0.752 |
| -0.2 | 0.000 | 0.008 | 0.001 | 0.000 | 0.000 | 0.000 | 0.013 | 0.000 | 81.8 | 2.93 |
| 0.0 | 0.002 | 0.042 | 0.003 | 0.001 | 0.001 | 0.002 | 0.076 | 0.001 | 208 | 7.44 |
| 0.2 | 0.005 | 0.094 | 0.007 | 0.003 | 0.002 | 0.005 | 0.175 | 0.002 | 368 | 13.2 |
| 0.4 | 0.006 | 0.129 | 0.010 | 0.004 | 0.002 | 0.007 | 0.227 | 0.002 | 496 | 17.9 |
| 0.6 | 0.007 | 0.161 | 0.011 | 0.004 | 0.002 | 0.009 | 0.252 | 0.003 | 554 | 20.3 |
| 0.8 | 0.006 | 0.173 | 0.010 | 0.003 | 0.002 | 0.010 | 0.210 | 0.003 | 541 | 20.2 |
| 1.0 | 0.005 | 0.171 | 0.008 | 0.003 | 0.002 | 0.010 | 0.164 | 0.003 | 503 | 19.2 |
| 1.2 | 0.004 | 0.186 | 0.008 | 0.002 | 0.002 | 0.012 | 0.135 | 0.003 | 512 | 20.1 |
| 1.4 | 0.006 | 0.255 | 0.009 | 0.002 | 0.002 | 0.016 | 0.154 | 0.003 | 602 | 24.2 |
| 1.6 | 0.010 | 0.364 | 0.013 | 0.003 | 0.004 | 0.024 | 0.214 | 0.004 | 723 | 29.2 |
| 1.8 | 0.011 | 0.384 | 0.013 | 0.003 | 0.004 | 0.025 | 0.221 | 0.004 | 782 | 31.8 |
| 2.0 | 0.011 | 0.357 | 0.012 | 0.002 | 0.004 | 0.023 | 0.195 | 0.003 | 775 | 31.6 |
| 2.2 | 0.011 | 0.357 | 0.012 | 0.002 | 0.004 | 0.023 | 0.193 | 0.003 | 752 | 30.8 |
| 2.4 | 0.013 | 0.355 | 0.011 | 0.002 | 0.005 | 0.023 | 0.188 | 0.003 | 722 | 29.8 |
| 2.6 | 0.014 | 0.327 | 0.010 | 0.001 | 0.005 | 0.023 | 0.159 | 0.002 | 679 | 28.2 |
| 2.8 | 0.016 | 0.304 | 0.009 | 0.001 | 0.005 | 0.022 | 0.140 | 0.002 | 647 | 27.1 |
| 3.0 | 0.018 | 0.319 | 0.009 | 0.000 | 0.006 | 0.023 | 0.149 | 0.002 | 638 | 26.9 |
| 3.2 | 0.018 | 0.317 | 0.009 | 0.000 | 0.007 | 0.023 | 0.149 | 0.002 | 623 | 26.3 |
| 3.4 | 0.016 | 0.281 | 0.008 | 0.000 | 0.009 | 0.019 | 0.130 | 0.001 | 585 | 24.8 |
| 3.6 | 0.017 | 0.275 | 0.008 | 0.000 | 0.013 | 0.019 | 0.120 | 0.001 | 536 | 23 |
| 3.8 | 0.018 | 0.245 | 0.006 | 0.000 | 0.015 | 0.017 | 0.097 | 0.001 | 473 | 20.6 |
| 4.0 | 0.016 | 0.195 | 0.005 | 0.000 | 0.015 | 0.013 | 0.067 | 0.001 | 416 | 18.5 |
| 4.2 | 0.017 | 0.205 | 0.004 | 0.000 | 0.016 | 0.014 | 0.058 | 0.001 | 404 | 18.2 |
| 4.4 | 0.016 | 0.250 | 0.004 | 0.000 | 0.015 | 0.018 | 0.067 | 0.001 | 436 | 19.7 |
| 4.6 | 0.016 | 0.290 | 0.004 | 0.000 | 0.018 | 0.020 | 0.077 | 0.001 | 461 | 20.9 |
| 4.8 | 0.015 | 0.268 | 0.003 | 0.000 | 0.023 | 0.018 | 0.069 | 0.001 | 435 | 19.9 |
| 5.0 | 0.017 | 0.193 | 0.003 | 0.000 | 0.034 | 0.010 | 0.047 | 0.001 | 372 | 17.5 |
| 5.2 | 0.017 | 0.166 | 0.003 | 0.000 | 0.044 | 0.005 | 0.038 | 0.000 | 312 | 15 |
| 5.4 | 0.013 | 0.139 | 0.003 | 0.000 | 0.040 | 0.004 | 0.031 | 0.000 | 266 | 12.9 |
| 5.6 | 0.010 | 0.123 | 0.002 | 0.000 | 0.036 | 0.003 | 0.027 | 0.000 | 226 | 11 |
| 5.8 | 0.008 | 0.109 | 0.002 | 0.000 | 0.033 | 0.002 | 0.024 | 0.000 | 181 | 8.85 |
| 6.0 | 0.004 | 0.068 | 0.001 | 0.000 | 0.022 | 0.001 | 0.014 | 0.000 | 121 | 5.93 |
| 6.2 | 0.002 | 0.022 | 0.000 | 0.000 | 0.008 | 0.000 | 0.004 | 0.000 | 60.3 | 2.97 |
| 6.4 | 0.000 | 0.004 | 0.000 | 0.000 | 0.001 | 0.000 | 0.001 | 0.000 | 21 | 1.04 |
| 6.6 | 0.000 | 0.000 | 0.000 | 0.000 | 0.000 | 0.000 | 0.000 | 0.000 | 4.96 | 0.249 |
| 10.4 | 0.001 | 0.000 | 0.000 | 0.000 | 0.000 | 0.000 | 0.000 | 0.000 | 33 | 2.21 |
| 10.6 | 0.038 | 0.000 | 0.000 | 0.000 | 0.000 | 0.001 | 0.001 | 0.000 | 135 | 9.05 |
| 10.8 | 0.251 | 0.002 | 0.000 | 0.000 | 0.001 | 0.005 | 0.009 | 0.001 | 349 | 23.3 |
| 11.0 | 0.588 | 0.005 | 0.000 | 0.000 | 0.003 | 0.011 | 0.024 | 0.002 | 600 | 40 |
| 11.2 | 0.709 | 0.008 | 0.000 | 0.000 | 0.006 | 0.014 | 0.030 | 0.002 | 738 | 49.1 |
| 11.4 | 0.624 | 0.008 | 0.000 | 0.000 | 0.008 | 0.013 | 0.026 | 0.001 | 713 | 47.5 |
| 11.6 | 0.494 | 0.007 | 0.000 | 0.000 | 0.008 | 0.012 | 0.018 | 0.001 | 593 | 39.6 |
| 11.8 | 0.357 | 0.006 | 0.000 | 0.000 | 0.008 | 0.009 | 0.010 | 0.001 | 460 | 30.8 |
| 12.0 | 0.278 | 0.005 | 0.000 | 0.000 | 0.008 | 0.008 | 0.006 | 0.000 | 358 | 24.1 |
| 12.2 | 0.244 | 0.004 | 0.000 | 0.000 | 0.009 | 0.007 | 0.004 | 0.000 | 287 | 19.4 |
| 12.4 | 0.184 | 0.004 | 0.000 | 0.000 | 0.009 | 0.004 | 0.002 | 0.000 | 225 | 15.4 |
| 12.6 | 0.132 | 0.003 | 0.000 | 0.000 | 0.009 | 0.002 | 0.001 | 0.000 | 173 | 11.9 |
| 12.8 | 0.107 | 0.002 | 0.000 | 0.000 | 0.010 | 0.001 | 0.000 | 0.000 | 137 | 9.44 |
| 13.0 | 0.097 | 0.002 | 0.000 | 0.000 | 0.010 | 0.001 | 0.000 | 0.000 | 111 | 7.68 |
| 13.2 | 0.073 | 0.001 | 0.000 | 0.000 | 0.008 | 0.000 | 0.000 | 0.000 | 81.7 | 5.64 |
| 13.4 | 0.035 | 0.000 | 0.000 | 0.000 | 0.004 | 0.000 | 0.000 | 0.000 | 47.2 | 3.27 |
| 13.6 | 0.007 | 0.000 | 0.000 | 0.000 | 0.001 | 0.000 | 0.000 | 0.000 | 19.4 | 1.34 |

The peaks at 1.5 keV are below. A peak's place in LAK is the energy that has the same share of the electrons above it.

| Phase | Binding energy (eV) | In LAK (eV) | Height (b/eV per atom) | Made of |
| --- | --- | --- | --- | --- |
| TaTe2 | 0.7 ± <0.1 | 0.7 | 555 | Ta d 64%, Te p 32% |
| TaTe2 | 1.9 ± <0.1 | 1.9 | 783 | Te p 51%, Ta d 43% |
| TaTe2 | 4.6 ± 0.1 | 4.7 | 461 | Te p 62%, Ta d 25% |
| TaTe2 | 11.3 ± <0.1 | 11.3 | 743 | Te s 90% |

### AlN, a competing phase

In r²SCAN, on a 10×10×6 mesh, the highest filled level is at 6.6627 eV. The settings and the last cycles are below, and then, as a sample of VASP's projections, those of the highest filled band at the first k-point. The atoms are 2 N, 2 Al, in that order.

```
ENCUT = 500
ISMEAR = 0
SIGMA = 0.03
METAGGA = R2SCAN
LORBIT = 1
RWIGS = 0.85 1.21

       N       E                     dE             d eps       ncg     rms          rms(c)
DAV:   7    -0.384395371465E+02    0.20390E-04   -0.12250E-06  1488   0.116E-02    0.255E-03
DAV:   8    -0.384395393062E+02   -0.21597E-05   -0.26948E-07  1312   0.810E-03
   1 F= -.38439539E+02 E0= -.38439539E+02  d E =-.274602E-12

band     8 # energy    6.66267266 # occ.  2.00000000
ion      s     py     pz     px    dxy    dyz    dz2    dxz  x2-y2    tot
    1  0.000  0.000  0.301  0.000  0.000  0.000  0.000  0.000  0.000  0.301
    2  0.000  0.000  0.301  0.000  0.000  0.000  0.000  0.000  0.000  0.301
    3  0.000  0.000  0.014  0.000  0.000  0.000  0.050  0.000  0.000  0.064
    4  0.000  0.000  0.014  0.000  0.000  0.000  0.050  0.000  0.000  0.064
tot    0.000  0.000  0.629  0.000  0.000  0.000  0.101  0.000  0.000  0.730
```

In LAK, on a 10×10×6 mesh, the highest filled level is at 6.7521 eV. The settings and the last cycles are below, and then, as a sample of VASP's projections, those of the highest filled band at the first k-point. The atoms are 2 N, 2 Al, in that order.

```
ENCUT = 500
ISMEAR = 0
SIGMA = 0.03
METAGGA = LAK
LORBIT = 1
RWIGS = 0.85 1.21

       N       E                     dE             d eps       ncg     rms          rms(c)
DAV:  15    -0.286551108383E+02    0.64771E-05   -0.36373E-06  1120   0.173E-02    0.109E-02
DAV:  16    -0.286551089637E+02    0.18746E-05   -0.67427E-07  1064   0.131E-02
   1 F= -.28655109E+02 E0= -.28655109E+02  d E =-.273133E-12

band     8 # energy    6.75208721 # occ.  2.00000000
ion      s     py     pz     px    dxy    dyz    dz2    dxz  x2-y2    tot
    1  0.000  0.000  0.298  0.000  0.000  0.000  0.000  0.000  0.000  0.298
    2  0.000  0.000  0.298  0.000  0.000  0.000  0.000  0.000  0.000  0.298
    3  0.000  0.000  0.014  0.000  0.000  0.000  0.051  0.000  0.000  0.065
    4  0.000  0.000  0.014  0.000  0.000  0.000  0.051  0.000  0.000  0.065
tot    0.000  0.000  0.624  0.000  0.000  0.000  0.102  0.000  0.000  0.726
```

The filled states of r²SCAN, per eV and atom, summed from VASP's projections with a Gaussian of standard deviation 0.15 eV, and the two spectra in barns per eV and atom, are below. Rows with next to no filled states are left out.

| Binding energy (eV) | N s | N p | Al s | Al p | Al d | At 1.5 keV | At 6 keV |
| --- | --- | --- | --- | --- | --- | --- | --- |
| -0.2 | 0.000 | 0.003 | 0.000 | 0.000 | 0.000 | 0.803 | 0.00449 |
| 0.0 | 0.000 | 0.025 | 0.000 | 0.002 | 0.004 | 2.9 | 0.0169 |
| 0.2 | 0.000 | 0.103 | 0.000 | 0.008 | 0.016 | 7.61 | 0.0472 |
| 0.4 | 0.000 | 0.221 | 0.001 | 0.022 | 0.032 | 15.7 | 0.107 |
| 0.6 | 0.001 | 0.369 | 0.002 | 0.050 | 0.048 | 26.9 | 0.202 |
| 0.8 | 0.001 | 0.543 | 0.005 | 0.088 | 0.062 | 38.1 | 0.316 |
| 1.0 | 0.003 | 0.567 | 0.009 | 0.102 | 0.061 | 44.1 | 0.405 |
| 1.2 | 0.003 | 0.468 | 0.010 | 0.091 | 0.049 | 44 | 0.444 |
| 1.4 | 0.002 | 0.376 | 0.011 | 0.081 | 0.037 | 42.1 | 0.466 |
| 1.6 | 0.002 | 0.378 | 0.015 | 0.088 | 0.035 | 41.5 | 0.498 |
| 1.8 | 0.003 | 0.330 | 0.015 | 0.081 | 0.030 | 41.2 | 0.533 |
| 2.0 | 0.006 | 0.279 | 0.017 | 0.069 | 0.026 | 40.9 | 0.575 |
| 2.2 | 0.006 | 0.269 | 0.022 | 0.069 | 0.023 | 40 | 0.601 |
| 2.4 | 0.003 | 0.232 | 0.020 | 0.064 | 0.018 | 37.5 | 0.589 |
| 2.6 | 0.004 | 0.189 | 0.018 | 0.052 | 0.016 | 35.3 | 0.589 |
| 2.8 | 0.006 | 0.158 | 0.023 | 0.040 | 0.014 | 35.1 | 0.63 |
| 3.0 | 0.006 | 0.149 | 0.025 | 0.039 | 0.013 | 36.7 | 0.693 |
| 3.2 | 0.005 | 0.166 | 0.030 | 0.046 | 0.013 | 39.4 | 0.766 |
| 3.4 | 0.008 | 0.157 | 0.033 | 0.041 | 0.013 | 40.9 | 0.82 |
| 3.6 | 0.010 | 0.129 | 0.031 | 0.031 | 0.013 | 39.9 | 0.828 |
| 3.8 | 0.008 | 0.095 | 0.028 | 0.021 | 0.009 | 39.9 | 0.86 |
| 4.0 | 0.010 | 0.115 | 0.040 | 0.024 | 0.010 | 44.6 | 0.992 |
| 4.2 | 0.011 | 0.128 | 0.046 | 0.026 | 0.012 | 52 | 1.18 |
| 4.4 | 0.011 | 0.137 | 0.057 | 0.026 | 0.012 | 60.5 | 1.39 |
| 4.6 | 0.014 | 0.156 | 0.065 | 0.032 | 0.014 | 71 | 1.65 |
| 4.8 | 0.012 | 0.195 | 0.084 | 0.044 | 0.014 | 81.3 | 1.9 |
| 5.0 | 0.010 | 0.216 | 0.099 | 0.050 | 0.014 | 83.3 | 1.97 |
| 5.2 | 0.006 | 0.158 | 0.077 | 0.036 | 0.009 | 72.9 | 1.74 |
| 5.4 | 0.004 | 0.121 | 0.061 | 0.029 | 0.006 | 56.7 | 1.36 |
| 5.6 | 0.002 | 0.088 | 0.046 | 0.021 | 0.004 | 39.1 | 0.945 |
| 5.8 | 0.001 | 0.035 | 0.019 | 0.009 | 0.001 | 21.4 | 0.521 |
| 6.0 | 0.000 | 0.009 | 0.005 | 0.003 | 0.000 | 8.61 | 0.209 |
| 6.2 | 0.000 | 0.002 | 0.001 | 0.001 | 0.000 | 2.5 | 0.0604 |
| 13.0 | 0.014 | 0.000 | 0.000 | 0.002 | 0.001 | 57 | 1.01 |
| 13.2 | 0.158 | 0.000 | 0.002 | 0.021 | 0.009 | 159 | 2.81 |
| 13.4 | 0.432 | 0.000 | 0.008 | 0.056 | 0.024 | 276 | 4.92 |
| 13.6 | 0.469 | 0.001 | 0.017 | 0.058 | 0.025 | 334 | 5.99 |
| 13.8 | 0.393 | 0.001 | 0.025 | 0.045 | 0.019 | 320 | 5.8 |
| 14.0 | 0.335 | 0.001 | 0.031 | 0.036 | 0.014 | 272 | 5 |
| 14.2 | 0.237 | 0.001 | 0.028 | 0.024 | 0.009 | 216 | 4.02 |
| 14.4 | 0.182 | 0.001 | 0.027 | 0.017 | 0.006 | 168 | 3.17 |
| 14.6 | 0.144 | 0.001 | 0.025 | 0.012 | 0.004 | 133 | 2.54 |
| 14.8 | 0.110 | 0.001 | 0.022 | 0.008 | 0.003 | 108 | 2.08 |
| 15.0 | 0.096 | 0.001 | 0.022 | 0.006 | 0.002 | 89.7 | 1.76 |
| 15.2 | 0.079 | 0.000 | 0.020 | 0.004 | 0.001 | 74.4 | 1.47 |
| 15.4 | 0.059 | 0.000 | 0.017 | 0.002 | 0.001 | 59.7 | 1.19 |
| 15.6 | 0.049 | 0.000 | 0.015 | 0.002 | 0.000 | 45.5 | 0.916 |
| 15.8 | 0.030 | 0.000 | 0.010 | 0.001 | 0.000 | 30.2 | 0.612 |
| 16.0 | 0.013 | 0.000 | 0.004 | 0.000 | 0.000 | 15.8 | 0.321 |
| 16.2 | 0.002 | 0.000 | 0.001 | 0.000 | 0.000 | 5.84 | 0.119 |

The peaks at 1.5 keV are below. A peak's place in LAK is the energy that has the same share of the electrons above it.

| Phase | Binding energy (eV) | In LAK (eV) | Height (b/eV per atom) | Made of |
| --- | --- | --- | --- | --- |
| AlN | 1.1 ± <0.1 | 1.1 | 44.6 | N p 46%, Al p 36%, Al s 15% |
| AlN | 4.9 ± 0.1 | 4.8 | 83.9 | Al s 72% |
| AlN | 13.6 ± 0.4 | 14.0 | 334 | N s 94% |

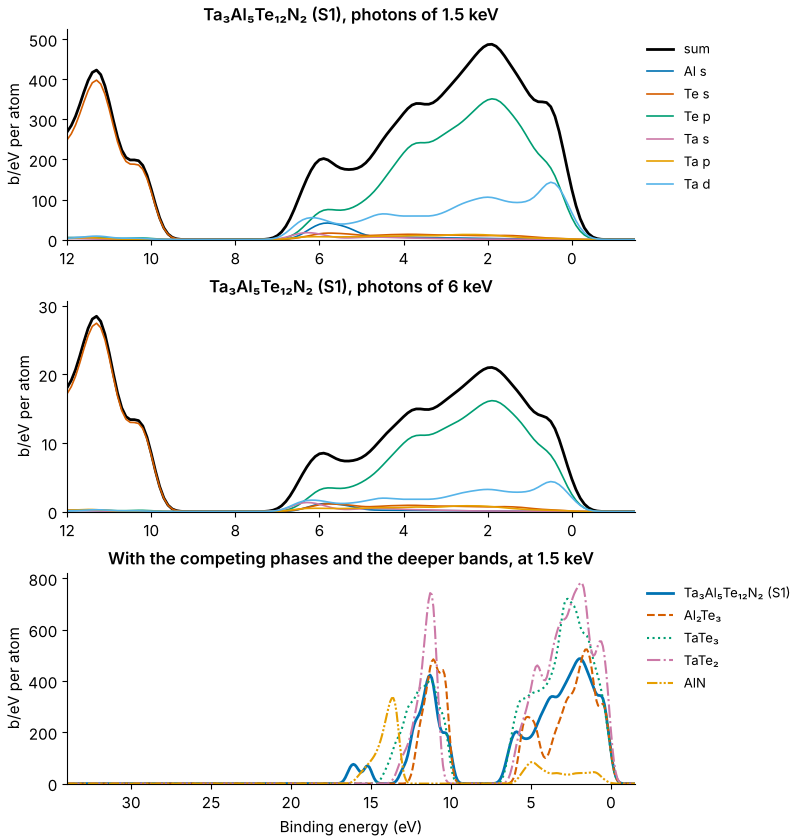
The valence photoemission of Ta3Al5Te12N2 (S1) in r²SCAN without spin–orbit coupling, by orbital at two photon energies, and beside its competing phases. Each crystal's energies are counted from its own valence top, or Fermi level if it has no gap, and lines are drawn 0.6 eV wide. The first two panels are scaled to the upper band, so a deeper peak may run off them.

Each is the whole time from the start to the converged result. Like runs can differ several times over from one machine to another.

```
```

## X-ray absorption at the K edges of Ta3Al5Te12N2, polymorph S1

At a K edge an X-ray lifts a 1s electron into the empty states that have p character at the same atom. The edge's place follows the atom's charge, and its shape the neighbours' arrangement, so it is a fingerprint of the site that needs no long-range order. An electron-loss spectrum at small angles has the same shape.

The hole pulls those states down, so it is put in. For each absorbing site a supercell is converged in r²SCAN at a cutoff of 450 eV, with the atoms held and one electron taken from that atom's 1s shell. With that density held, many more bands are found on a mesh at least as fine, and VASP sums the dipole transitions into the imaginary permittivity ε₂. It prints that multiplied by the factor CH_AMPLIFICATION, and the cross-section is σ = ωε₂V/c, with V the supercell's volume.

A transition's energy is the cost of making the hole, plus the empty level's own energy, which in a metal is counted from the Fermi level. That holds a constant of the absorber's PAW file, so only differences between crystals have meaning. The absorbing atom can have a fuller PAW file than the others, with its hole or without, so one supercell's energy and count of electrons can differ from one absorbing element to the next. The holes are made on sites that are picked to differ in the ground state's core levels and in neighbours, and each stands for the sites that are most like it in both. Quadrupole transitions, spin–orbit coupling, vibrations, multiplets and the hole's lifetime are left out.

Polymorph S1, in its structure S2, has the space group P1 and 44 atoms in its cell. Taken as metals: TaTe3, TaTe2.

For reference, Al2Te3, TaTe3, TaTe2 and AlN are relaxed in the same way and put through the same calculation. They made up the lowest mixture of competing phases at 0 K in the learned potential of the structure search. DFT may favour another mixture, so a sample that split could hold other phases, with other spectra.

### Ta3Al5Te12N2, polymorph S1, ordering S2

Within 0.02 Å its space group is P1, and its cell of 44 atoms has these vectors in Å, which fix x, y and z: a₁ = (7.8850, 0.0125, -0.0020); a₂ = (-0.8011, 10.6461, 0.0010); a₃ = (-1.0644, -2.0319, 15.6370). Each atom's number in VASP's tables for this cell (a supercell has its own), its site and its fractional coordinates are:

(This output is printed above, under “Field gradients at the nuclei of Ta3Al5Te12N2, polymorph S1”.)

(This table is printed above, under “Field gradients at the nuclei of Ta3Al5Te12N2, polymorph S1”.)

Its holes are made in a supercell of 88 atoms, in which a hole's images lie at least 12.8 Å away. The electron leaves the cell, whose charge a uniform background cancels.

With this electronic permittivity, from r²SCAN for independent particles, the images' energy is 0.098 eV.

```
  frequency dependent      REAL DIELECTRIC FUNCTION (independent particle, no local field effects) density-density
     E(ev)        X           Y           Z
  ------------------------------------------------
    0.000000   25.492106   10.926498   10.340297
```

Only the diagonal is shown and used.

A hole in N1's 1s shell, on a 2×2×2 mesh. The settings with the hole are below, and then the last cycles without it and with it.

(This output is printed above, under “Core-level photoemission of Ta3Al5Te12N2, polymorph S1”.)

The transitions use 1740 bands on a 2×2×2 mesh, and are amplified 6000 times. These are VASP's rows round the strongest, with the energy in eV on its own scale and ε₂ along xx, yy and zz, cut of the off-diagonal columns, which aren't used:

```
    390.238062217656      0.140969058827      0.290789380834      0.019700930646
    390.260538034552      0.177969459225      0.329581268798      0.022884434163
    390.283013851448      0.236748417162      0.427727471476      0.026965511712
    390.305489668344      0.309707112520      0.576121823979      0.033668175015
    390.327965485240      0.386056633807      0.777702157763      0.045126083874
    390.350441302136      0.431497109202      0.985509373977      0.057300703465
    390.372917119032      0.399640522178      1.060136234935      0.059928948844
    390.395392935928      0.291171525471      0.900022497614      0.048133725611
    390.417868752824      0.171906502024      0.601497794470      0.030474310132
    390.440344569720      0.112319247808      0.350407988068      0.018276475897
    390.462820386616      0.137796134356      0.225035312002      0.013703896679
    390.485296203513      0.232304342836      0.187101288337      0.012576307184
    390.507772020409      0.348788153043      0.175492906545      0.011794841744
```

In the strongest row the mean of xx, yy and zz is 0.507, so before any further broadening σ = 390.4 eV × (0.507/6000) × 2626 Å³/(ħc = 1973.3 eV Å) = 4.39 Mb, as 1 Å² is 100 Mb. The table's scale differs from the bands' by a constant, and on theirs that row is at 5.65 eV.

With the PAW file's arbitrary constant, the hole changes the energy by (-2146.642) − (-2059.812) = -86.830 eV, and the lowest empty level is at 4.312 eV. So on the scale with that constant, which isn't the photon's energy, the transitions begin at -82.519 eV. This site stands for N1.

A hole in N2's 1s shell, on a 2×2×2 mesh. The settings with the hole are below, and then the last cycles without it and with it.

(This output is printed above, under “Core-level photoemission of Ta3Al5Te12N2, polymorph S1”.)

The transitions use 1740 bands on a 2×2×2 mesh, and are amplified 6000 times. These are VASP's rows round the strongest, with the energy in eV on its own scale and ε₂ along xx, yy and zz, cut of the off-diagonal columns, which aren't used:

```
    393.145808566971      0.240005972598      0.125822693024      0.293862523172
    393.168223920707      0.186343752278      0.148981092820      0.341237906768
    393.190639274442      0.142501767731      0.175886315322      0.387638165411
    393.213054628178      0.136810276870      0.207478078201      0.394299460751
    393.235469981913      0.154010602330      0.252683657721      0.377807171182
    393.257885335649      0.160868833791      0.302206920390      0.375497239240
    393.280300689384      0.143467395079      0.324423993313      0.385729403004
    393.302716043120      0.117130790210      0.307389700862      0.385093698211
    393.325131396855      0.103690501479      0.273863222768      0.371831913176
    393.347546750591      0.107505183115      0.248689277670      0.357333833688
    393.369962104327      0.116877908756      0.238041285436      0.344447598346
    393.392377458062      0.120789731945      0.231023951391      0.331297526202
    393.414792811798      0.118031532488      0.210195309132      0.314564325216
```

In the strongest row the mean of xx, yy and zz is 0.285, so before any further broadening σ = 393.3 eV × (0.285/6000) × 2626 Å³/(ħc = 1973.3 eV Å) = 2.48 Mb, as 1 Å² is 100 Mb. The table's scale differs from the bands' by a constant, and on theirs that row is at 8.55 eV.

With the PAW file's arbitrary constant, the hole changes the energy by (-2148.593) − (-2059.809) = -88.785 eV, and the lowest empty level is at 4.498 eV. So on the scale with that constant, which isn't the photon's energy, the transitions begin at -84.287 eV. This site stands for N2.

A hole in N3's 1s shell, on a 2×2×2 mesh. The settings with the hole are below, and then the last cycles without it and with it.

(This output is printed above, under “Core-level photoemission of Ta3Al5Te12N2, polymorph S1”.)

The transitions use 1740 bands on a 2×2×2 mesh, and are amplified 6000 times. These are VASP's rows round the strongest, with the energy in eV on its own scale and ε₂ along xx, yy and zz, cut of the off-diagonal columns, which aren't used:

```
    390.252396440455      0.311542449215      0.372183595247      0.022236834173
    390.274868099233      0.350218254938      0.254007996221      0.019164012856
    390.297339758012      0.346092210719      0.302132616925      0.020533823394
    390.319811416790      0.292931501035      0.541678384131      0.028747391974
    390.342283075569      0.272762528842      0.849825804058      0.039781873993
    390.364754734347      0.342703347569      1.015708302146      0.044858619206
    390.387226393126      0.447946754451      0.986006461073      0.040658877129
    390.409698051904      0.476680331433      0.910882868639      0.032656390290
    390.432169710683      0.408118864401      0.920216470097      0.027575709479
    390.454641369461      0.338764359724      1.016865176098      0.028274883561
    390.477113028240      0.326821798135      1.110905479224      0.032367809858
    390.499584687018      0.320976796385      1.059996993226      0.033163133668
    390.522056345797      0.275976632087      0.817545177296      0.026941958268
```

In the strongest row the mean of xx, yy and zz is 0.492, so before any further broadening σ = 390.4 eV × (0.492/6000) × 2626 Å³/(ħc = 1973.3 eV Å) = 4.26 Mb, as 1 Å² is 100 Mb. The table's scale differs from the bands' by a constant, and on theirs that row is at 5.66 eV.

With the PAW file's arbitrary constant, the hole changes the energy by (-2146.825) − (-2059.813) = -87.013 eV, and the lowest empty level is at 4.306 eV. So on the scale with that constant, which isn't the photon's energy, the transitions begin at -82.706 eV. This site stands for N3.

A hole in N4's 1s shell, on a 2×2×2 mesh. The settings with the hole are below, and then the last cycles without it and with it.

(This output is printed above, under “Core-level photoemission of Ta3Al5Te12N2, polymorph S1”.)

The transitions use 1740 bands on a 2×2×2 mesh, and are amplified 6000 times. These are VASP's rows round the strongest, with the energy in eV on its own scale and ε₂ along xx, yy and zz, cut of the off-diagonal columns, which aren't used:

```
    392.676009958136      0.291888383252      0.132593861479      0.094160621444
    392.698425757946      0.266467084514      0.102892590472      0.087046551814
    392.720841557755      0.246892657166      0.083607033243      0.094464255873
    392.743257357565      0.272357206766      0.089370271155      0.112642900263
    392.765673157375      0.344673629639      0.117829545864      0.136071736856
    392.788088957185      0.412442231450      0.156581744826      0.163465059482
    392.810504756994      0.418508859629      0.187781580983      0.187974549163
    392.832920556804      0.366492597638      0.192515017190      0.192317488862
    392.855336356614      0.317687832087      0.166111832713      0.171941884285
    392.877752156424      0.316701325969      0.126934590167      0.148945945090
    392.900167956233      0.346154747778      0.103905816986      0.143828632382
    392.922583756043      0.360860642189      0.116879344998      0.151268515813
    392.944999555853      0.347098784526      0.167037755548      0.159106716982
```

In the strongest row the mean of xx, yy and zz is 0.265, so before any further broadening σ = 392.8 eV × (0.265/6000) × 2626 Å³/(ħc = 1973.3 eV Å) = 2.31 Mb, as 1 Å² is 100 Mb. The table's scale differs from the bands' by a constant, and on theirs that row is at 8.09 eV.

With the PAW file's arbitrary constant, the hole changes the energy by (-2148.569) − (-2059.808) = -88.761 eV, and the lowest empty level is at 4.495 eV. So on the scale with that constant, which isn't the photon's energy, the transitions begin at -84.265 eV. This site stands for N4.

A hole in Al2's 1s shell, on a 2×2×2 mesh. The settings with the hole are below, and then the last cycles without it and with it.

```
ENCUT = 450
LREAL = Auto
NBANDS = 278
ISMEAR = 0
SIGMA = 0.03
NELECT = 528.0
METAGGA = R2SCAN
ICORELEVEL = 2
CLNT = 2
CLN = 1
CLL = 0
CLZ = 1

       N       E                     dE             d eps       ncg     rms          rms(c)
DAV:  10    -0.205980050790E+04   -0.17259E-03   -0.17889E-03  4770   0.697E-02    0.694E-02
DAV:  11    -0.205980058443E+04   -0.76526E-04   -0.10068E-04  2745   0.262E-02
   1 F= -.20598006E+04 E0= -.20598006E+04  d E =-.328847E-09
the core state eigenenergies are
   9-  1s  -1526.5139

       N       E                     dE             d eps       ncg     rms          rms(c)
DAV:  50    -0.244958363646E+04   -0.15163E-03   -0.10788E-03  5775   0.118E-01    0.151E+00
DAV:  51    -0.244958356254E+04    0.73917E-04   -0.62459E-04  5640   0.546E-02
   1 F= -.24495836E+04 E0= -.24495836E+04  d E =-.169158E-08
```

The transitions use 1740 bands on a 2×2×2 mesh, and are amplified 90000 times. These are VASP's rows round the strongest, with the energy in eV on its own scale and ε₂ along xx, yy and zz, cut of the off-diagonal columns, which aren't used:

```
   1518.109092768094      0.034375577866      0.090088566672      0.327241632481
   1518.144133948168      0.028657216628      0.074626822073      0.178184369780
   1518.179175128243      0.067507508571      0.179889348033      0.113812867826
   1518.214216308317      0.124132347314      0.372552700420      0.151109475053
   1518.249257488391      0.144145432468      0.454505222408      0.227888548453
   1518.284298668465      0.155489702037      0.423339892047      0.272159743399
   1518.319339848539      0.164418376972      0.413468808522      0.274051298812
   1518.354381028613      0.121719396713      0.390692169685      0.237226540511
   1518.389422208687      0.067723181319      0.328358144986      0.161528311509
   1518.424463388761      0.059612638851      0.296775713644      0.118540787933
   1518.459504568835      0.061306278429      0.282410176113      0.113061878267
   1518.494545748910      0.057354807407      0.327422572595      0.130998228593
   1518.529586928983      0.055193121587      0.352383414148      0.147493206455
```

In the strongest row the mean of xx, yy and zz is 0.284, so before any further broadening σ = 1518.3 eV × (0.284/90000) × 2626 Å³/(ħc = 1973.3 eV Å) = 0.637 Mb, as 1 Å² is 100 Mb. The table's scale differs from the bands' by a constant, and on theirs that row is at 6.78 eV.

With the PAW file's arbitrary constant, the hole changes the energy by (-2449.584) − (-2059.801) = -389.783 eV, and the lowest empty level is at 4.455 eV. So on the scale with that constant, which isn't the photon's energy, the transitions begin at -385.328 eV. This site stands for Al2, Al6.

A hole in Al3's 1s shell, on a 2×2×2 mesh. The settings with the hole are below, and then the last cycles without it and with it.

```
ENCUT = 450
LREAL = Auto
NBANDS = 278
ISMEAR = 0
SIGMA = 0.03
NELECT = 528.0
METAGGA = R2SCAN
ICORELEVEL = 2
CLNT = 2
CLN = 1
CLL = 0
CLZ = 1

       N       E                     dE             d eps       ncg     rms          rms(c)
DAV:  10    -0.205979213994E+04   -0.16237E-03   -0.12848E-03  4620   0.563E-02    0.501E-02
DAV:  11    -0.205979216557E+04   -0.25633E-04   -0.63457E-05  2700   0.231E-02
   1 F= -.20597922E+04 E0= -.20597922E+04  d E =-.340029E-09
the core state eigenenergies are
   9-  1s  -1525.9563

       N       E                     dE             d eps       ncg     rms          rms(c)
DAV:   5    -0.244987150078E+04    0.18640E-03   -0.38448E-04  4380   0.451E-02    0.128E-01
DAV:   6    -0.244987157325E+04   -0.72467E-04   -0.15823E-04  3165   0.255E-02
   1 F= -.24498716E+04 E0= -.24498716E+04  d E =-.126391E-10
```

The transitions use 1740 bands on a 2×2×2 mesh, and are amplified 90000 times. These are VASP's rows round the strongest, with the energy in eV on its own scale and ε₂ along xx, yy and zz, cut of the off-diagonal columns, which aren't used:

```
   1517.650021076607      0.014454658842      0.070902444673      0.043756623142
   1517.685069278038      0.008750000659      0.074346754526      0.060540394916
   1517.720117479470      0.007433146626      0.063961841213      0.068299851488
   1517.755165680901      0.015207368323      0.065280745101      0.092235522143
   1517.790213882332      0.027333361521      0.128066687080      0.191170336724
   1517.825262083763      0.032746834941      0.262193100457      0.380659902970
   1517.860310285195      0.027303270786      0.373664804221      0.546428447357
   1517.895358486626      0.019593664135      0.351232625845      0.504740312244
   1517.930406688057      0.019507051850      0.242470526641      0.307597247590
   1517.965454889488      0.032601314744      0.162664850609      0.149058512792
   1518.000503090919      0.041877838302      0.150758070438      0.100854381354
   1518.035551292351      0.032984630189      0.184662465004      0.146597764664
   1518.070599493782      0.023875796025      0.224886398549      0.266532865346
```

In the strongest row the mean of xx, yy and zz is 0.316, so before any further broadening σ = 1517.9 eV × (0.316/90000) × 2626 Å³/(ħc = 1973.3 eV Å) = 0.709 Mb, as 1 Å² is 100 Mb. The table's scale differs from the bands' by a constant, and on theirs that row is at 6.32 eV.

With the PAW file's arbitrary constant, the hole changes the energy by (-2449.872) − (-2059.792) = -390.079 eV, and the lowest empty level is at 4.456 eV. So on the scale with that constant, which isn't the photon's energy, the transitions begin at -385.623 eV. This site stands for Al3, Al5, Al9, Al10.

A hole in Al4's 1s shell, on a 2×2×2 mesh. The settings with the hole are below, and then the last cycles without it and with it.

```
ENCUT = 450
LREAL = Auto
NBANDS = 278
ISMEAR = 0
SIGMA = 0.03
NELECT = 528.0
METAGGA = R2SCAN
ICORELEVEL = 2
CLNT = 2
CLN = 1
CLL = 0
CLZ = 1

       N       E                     dE             d eps       ncg     rms          rms(c)
DAV:  10    -0.205978779311E+04   -0.17077E-03   -0.13668E-03  4635   0.597E-02    0.560E-02
DAV:  11    -0.205978784457E+04   -0.51469E-04   -0.76657E-05  2745   0.259E-02
   1 F= -.20597878E+04 E0= -.20597878E+04  d E =-.331049E-09
the core state eigenenergies are
   9-  1s  -1526.0661

       N       E                     dE             d eps       ncg     rms          rms(c)
DAV:   4    -0.244968595407E+04    0.24234E-03   -0.74144E-04  5085   0.548E-02    0.125E-01
DAV:   5    -0.244968593430E+04    0.19774E-04   -0.10466E-04  2925   0.207E-02
   1 F= -.24496859E+04 E0= -.24496859E+04  d E =-.131578E-09
```

The transitions use 1740 bands on a 2×2×2 mesh, and are amplified 90000 times. These are VASP's rows round the strongest, with the energy in eV on its own scale and ε₂ along xx, yy and zz, cut of the off-diagonal columns, which aren't used:

```
   1517.414588675126      0.016240789130      0.027519205847      0.184716519292
   1517.449662574483      0.016932806267      0.018577420446      0.365621155678
   1517.484736473840      0.020594220424      0.023050570785      0.518724985377
   1517.519810373196      0.021382625986      0.032295844177      0.561847570384
   1517.554884272553      0.018997624303      0.026805710641      0.513747411260
   1517.589958171910      0.018239644547      0.014228625707      0.602786264170
   1517.625032071267      0.017991139319      0.007723006380      0.740275879009
   1517.660105970624      0.013130235338      0.006694519892      0.625093527542
   1517.695179869981      0.007654549461      0.007324977184      0.451727821227
   1517.730253769337      0.005153366290      0.006813732426      0.334884816651
   1517.765327668694      0.007332729002      0.006875335893      0.205773952288
   1517.800401568051      0.013617307093      0.010559434089      0.109261536535
   1517.835475467408      0.019158329140      0.016181561150      0.086702283029
```

In the strongest row the mean of xx, yy and zz is 0.255, so before any further broadening σ = 1517.6 eV × (0.255/90000) × 2626 Å³/(ħc = 1973.3 eV Å) = 0.573 Mb, as 1 Å² is 100 Mb. The table's scale differs from the bands' by a constant, and on theirs that row is at 6.08 eV.

With the PAW file's arbitrary constant, the hole changes the energy by (-2449.686) − (-2059.788) = -389.898 eV, and the lowest empty level is at 4.481 eV. So on the scale with that constant, which isn't the photon's energy, the transitions begin at -385.417 eV. This site stands for Al4, Al8.

A hole in Al7's 1s shell, on a 2×2×2 mesh. The settings with the hole are below, and then the last cycles without it and with it.

```
ENCUT = 450
LREAL = Auto
NBANDS = 278
ISMEAR = 0
SIGMA = 0.03
NELECT = 528.0
METAGGA = R2SCAN
ICORELEVEL = 2
CLNT = 2
CLN = 1
CLL = 0
CLZ = 1

       N       E                     dE             d eps       ncg     rms          rms(c)
DAV:  10    -0.205980490131E+04   -0.62209E-04   -0.22122E-03  4380   0.713E-02    0.514E-02
DAV:  11    -0.205980492614E+04   -0.24823E-04   -0.10101E-04  2670   0.256E-02
   1 F= -.20598049E+04 E0= -.20598049E+04  d E =-.332873E-09
the core state eigenenergies are
   9-  1s  -1526.7143

       N       E                     dE             d eps       ncg     rms          rms(c)
DAV:  32    -0.244934813272E+04    0.54532E-03   -0.53889E-04  5205   0.420E-02    0.126E+00
DAV:  33    -0.244934811835E+04    0.14366E-04   -0.22831E-04  3885   0.329E-02
   1 F= -.24493481E+04 E0= -.24493481E+04  d E =-.115017E-08
```

The transitions use 1740 bands on a 2×2×2 mesh, and are amplified 90000 times. These are VASP's rows round the strongest, with the energy in eV on its own scale and ε₂ along xx, yy and zz, cut of the off-diagonal columns, which aren't used:

```
   1517.803483521450      0.118723509626      0.058238926025      0.431488947806
   1517.838558107516      0.090292772095      0.042016825653      0.455097711333
   1517.873632693583      0.114586065541      0.041708175156      0.416458011969
   1517.908707279649      0.106405448065      0.063149221067      0.364936769734
   1517.943781865716      0.066787125259      0.109672282103      0.413466109939
   1517.978856451783      0.063588281273      0.211610677583      0.543448610139
   1518.013931037849      0.099203244998      0.292435830091      0.542633437945
   1518.049005623916      0.111067925579      0.261443744412      0.438329715919
   1518.084080209983      0.099959908563      0.204847241554      0.437750193058
   1518.119154796049      0.108662907169      0.169481324154      0.546753710109
   1518.154229382116      0.109569934312      0.167993550646      0.626497176133
   1518.189303968182      0.081869651874      0.233241430824      0.559162328102
   1518.224378554249      0.058749437499      0.367942045567      0.419224701485
```

In the strongest row the mean of xx, yy and zz is 0.311, so before any further broadening σ = 1518.0 eV × (0.311/90000) × 2626 Å³/(ħc = 1973.3 eV Å) = 0.699 Mb, as 1 Å² is 100 Mb. The table's scale differs from the bands' by a constant, and on theirs that row is at 6.47 eV.

With the PAW file's arbitrary constant, the hole changes the energy by (-2449.348) − (-2059.805) = -389.543 eV, and the lowest empty level is at 4.456 eV. So on the scale with that constant, which isn't the photon's energy, the transitions begin at -385.088 eV. This site stands for Al1, Al7.

A hole in Te3's 1s shell, on a 2×2×2 mesh. The settings with the hole are below, and then the last cycles without it and with it.

```
ENCUT = 450
LREAL = Auto
NBANDS = 274
ISMEAR = 0
SIGMA = 0.03
METAGGA = R2SCAN
ICORELEVEL = 2
CLNT = 3
CLN = 1
CLL = 0
CLZ = 1
NELECT = 520.0

       N       E                     dE             d eps       ncg     rms          rms(c)
DAV:   8    -0.205982498065E+04   -0.58340E-04   -0.18846E-03  5175   0.875E-02    0.163E-01
DAV:   9    -0.205982502359E+04   -0.42938E-04   -0.53864E-04  4605   0.497E-02
   1 F= -.20598250E+04 E0= -.20598250E+04  d E =-.330402E-09
the core state eigenenergies are
  29-  1s -31736.5260  2s  -4885.9112  2p  -4391.5344  3s   -976.5871  3p   -814.6876
       3d   -570.0732  4s   -163.7791  4p   -113.0650  4d    -38.5065

       N       E                     dE             d eps       ncg     rms          rms(c)
DAV:  14    -0.146967008389E+04    0.10760E-03   -0.70147E-04  5385   0.493E-02    0.127E-01
DAV:  15    -0.146967005283E+04    0.31062E-04   -0.56152E-04  4620   0.452E-02
   1 F= -.14696701E+04 E0= -.14696699E+04  d E =-.359001E-03
```

The transitions use 1740 bands on a 2×2×2 mesh, and are amplified 4e+07 times. These are VASP's rows round the strongest, with the energy in eV on its own scale and ε₂ along xx, yy and zz, cut of the off-diagonal columns, which aren't used:

```
  31625.373976789495      0.016903538875      0.016810202292      0.040471805704
  31625.398778836687      0.023574658637      0.048599308262      0.110838546974
  31625.423580883882      0.061594898728      0.171171376939      0.384943809345
  31625.448382931074      0.152291032974      0.428797213569      0.958198740588
  31625.473184978266      0.263036533574      0.730287953031      1.622984688741
  31625.497987025461      0.324532280059      0.916580840032      2.030971429273
  31625.522789072653      0.319511591465      0.953833097027      2.115464465096
  31625.547591119848      0.278349490482      0.870706163386      1.935121274699
  31625.572393167040      0.209370742033      0.656319342527      1.459544058040
  31625.597195214235      0.120454118364      0.369784645482      0.823398475990
  31625.621997261427      0.048079028833      0.149815449871      0.342816142617
  31625.646799308619      0.013872430638      0.067615570787      0.194376233152
  31625.671601355814      0.006403528006      0.092799250019      0.329177289370
```

In the strongest row the mean of xx, yy and zz is 1.13, so before any further broadening σ = 31625.5 eV × (1.13/4e+07) × 2626 Å³/(ħc = 1973.3 eV Å) = 0.119 Mb, as 1 Å² is 100 Mb. The table's scale differs from the bands' by a constant, and on theirs that row is at 4.22 eV.

With the PAW file's arbitrary constant, the hole changes the energy by (-1469.670) − (-2059.825) = 590.155 eV, and the lowest empty level is at 4.177 eV. So on the scale with that constant, which isn't the photon's energy, the transitions begin at 594.332 eV. This site stands for Te3, Te15.

A hole in Te7's 1s shell, on a 2×2×2 mesh. The settings with the hole are below, and then the last cycles without it and with it.

```
ENCUT = 450
LREAL = Auto
NBANDS = 274
ISMEAR = 0
SIGMA = 0.03
METAGGA = R2SCAN
ICORELEVEL = 2
CLNT = 3
CLN = 1
CLL = 0
CLZ = 1
NELECT = 520.0

       N       E                     dE             d eps       ncg     rms          rms(c)
DAV:  10    -0.205982712123E+04    0.16304E-03   -0.96211E-04  5205   0.601E-02    0.542E-02
DAV:  11    -0.205982714699E+04   -0.25757E-04   -0.33261E-04  3840   0.300E-02
   1 F= -.20598271E+04 E0= -.20598271E+04  d E =-.329213E-09
the core state eigenenergies are
  29-  1s -31736.1537  2s  -4885.5713  2p  -4391.1900  3s   -976.2932  3p   -814.3935
       3d   -569.7754  4s   -163.5598  4p   -112.8534  4d    -38.3262

       N       E                     dE             d eps       ncg     rms          rms(c)
DAV:  14    -0.146948000647E+04   -0.16678E-03   -0.10057E-03  5340   0.428E-02    0.135E-01
DAV:  15    -0.146948002387E+04   -0.17401E-04   -0.88867E-05  3105   0.171E-02
   1 F= -.14694800E+04 E0= -.14694800E+04  d E =-.121511E-08
```

The transitions use 1740 bands on a 2×2×2 mesh, and are amplified 4e+07 times. These are VASP's rows round the strongest, with the energy in eV on its own scale and ε₂ along xx, yy and zz, cut of the off-diagonal columns, which aren't used:

```
  31627.736385041764      0.266612700375      0.437325193680      0.212830312423
  31627.761185778694      0.275767223222      0.384557390069      0.241309153803
  31627.785986515624      0.315235352222      0.338421743121      0.236824476386
  31627.810787252554      0.430958727496      0.296906529157      0.198670533982
  31627.835587989484      0.590026903197      0.246652092061      0.155612918948
  31627.860388726414      0.694086485930      0.206408105054      0.138540457470
  31627.885189463344      0.695935662371      0.200821614243      0.148578254978
  31627.909990200274      0.610777632790      0.218118210435      0.157093024764
  31627.934790937201      0.474155150164      0.220933929038      0.137941629556
  31627.959591674131      0.336635865468      0.190449748514      0.096358849810
  31627.984392411061      0.242489456759      0.149243080875      0.060450036075
  31628.009193147991      0.206191157745      0.127847457991      0.050042237316
  31628.033993884921      0.204934011888      0.123886177427      0.066418543451
```

In the strongest row the mean of xx, yy and zz is 0.348, so before any further broadening σ = 31627.9 eV × (0.348/4e+07) × 2626 Å³/(ħc = 1973.3 eV Å) = 0.0367 Mb, as 1 Å² is 100 Mb. The table's scale differs from the bands' by a constant, and on theirs that row is at 6.59 eV.

With the PAW file's arbitrary constant, the hole changes the energy by (-1469.480) − (-2059.827) = 590.347 eV, and the lowest empty level is at 4.482 eV. So on the scale with that constant, which isn't the photon's energy, the transitions begin at 594.829 eV. This site stands for Te7, Te12, Te19, Te24.

A hole in Te8's 1s shell, on a 2×2×2 mesh. The settings with the hole are below, and then the last cycles without it and with it.

```
ENCUT = 450
LREAL = Auto
NBANDS = 274
ISMEAR = 0
SIGMA = 0.03
METAGGA = R2SCAN
ICORELEVEL = 2
CLNT = 3
CLN = 1
CLL = 0
CLZ = 1
NELECT = 520.0

       N       E                     dE             d eps       ncg     rms          rms(c)
DAV:  10    -0.205982500219E+04    0.16454E-03   -0.85695E-04  5130   0.590E-02    0.552E-02
DAV:  11    -0.205982502500E+04   -0.22808E-04   -0.33115E-04  3825   0.310E-02
   1 F= -.20598250E+04 E0= -.20598250E+04  d E =-.329774E-09
the core state eigenenergies are
  29-  1s -31736.7424  2s  -4886.1375  2p  -4391.7592  3s   -976.8280  3p   -814.9284
       3d   -570.3129  4s   -164.0428  4p   -113.3309  4d    -38.7823

       N       E                     dE             d eps       ncg     rms          rms(c)
DAV:  14    -0.146916646629E+04    0.53921E-03   -0.24700E-03  4815   0.744E-02    0.284E-01
DAV:  15    -0.146916647497E+04   -0.86837E-05   -0.75347E-04  4830   0.389E-02
   1 F= -.14691665E+04 E0= -.14691663E+04  d E =-.421782E-03
```

The transitions use 1740 bands on a 2×2×2 mesh, and are amplified 4e+07 times. These are VASP's rows round the strongest, with the energy in eV on its own scale and ε₂ along xx, yy and zz, cut of the off-diagonal columns, which aren't used:

```
  31625.418574894727      0.075661530714      0.007194474223      0.000643522813
  31625.443375931343      0.088351740608      0.008178113170      0.000532619948
  31625.468176967959      0.156688006234      0.006970665935      0.000299301282
  31625.492978004575      0.569541461079      0.008007417917      0.000157512118
  31625.517779041194      1.821602799780      0.018872894389      0.000206866522
  31625.542580077810      3.890192815420      0.041000216784      0.000397920084
  31625.567381114426      5.361310889112      0.058908083112      0.000534038027
  31625.592182151046      4.726648441340      0.053641988700      0.000451237064
  31625.616983187661      2.648924866809      0.030768382708      0.000238780330
  31625.641784224277      0.941394322838      0.011188039674      0.000081185532
  31625.666585260897      0.224219933870      0.003024704286      0.000026302726
  31625.691386297513      0.069203606586      0.001757762538      0.000030054475
  31625.716187334128      0.066854695596      0.002320310799      0.000062019365
```

In the strongest row the mean of xx, yy and zz is 1.81, so before any further broadening σ = 31625.6 eV × (1.81/4e+07) × 2626 Å³/(ħc = 1973.3 eV Å) = 0.19 Mb, as 1 Å² is 100 Mb. The table's scale differs from the bands' by a constant, and on theirs that row is at 4.27 eV.

With the PAW file's arbitrary constant, the hole changes the energy by (-1469.166) − (-2059.825) = 590.659 eV, and the lowest empty level is at 4.249 eV. So on the scale with that constant, which isn't the photon's energy, the transitions begin at 594.908 eV. This site stands for Te4, Te8, Te11.

A hole in Te13's 1s shell, on a 2×2×2 mesh. The settings with the hole are below, and then the last cycles without it and with it.

```
ENCUT = 450
LREAL = Auto
NBANDS = 274
ISMEAR = 0
SIGMA = 0.03
METAGGA = R2SCAN
ICORELEVEL = 2
CLNT = 3
CLN = 1
CLL = 0
CLZ = 1
NELECT = 520.0

       N       E                     dE             d eps       ncg     rms          rms(c)
DAV:  10    -0.205982623686E+04    0.16824E-03   -0.91865E-04  5295   0.584E-02    0.557E-02
DAV:  11    -0.205982626193E+04   -0.25064E-04   -0.28173E-04  3765   0.283E-02
   1 F= -.20598263E+04 E0= -.20598263E+04  d E =-.329226E-09
the core state eigenenergies are
  29-  1s -31735.6765  2s  -4885.0956  2p  -4390.7141  3s   -975.8190  3p   -813.9192
       3d   -569.3012  4s   -163.0862  4p   -112.3794  4d    -37.8517

       N       E                     dE             d eps       ncg     rms          rms(c)
DAV:  14    -0.147008623286E+04   -0.16279E-03   -0.58386E-04  4935   0.376E-02    0.765E-02
DAV:  15    -0.147008622467E+04    0.81911E-05   -0.40653E-05  2655   0.126E-02
   1 F= -.14700862E+04 E0= -.14700862E+04  d E =-.250422E-11
```

The transitions use 1740 bands on a 2×2×2 mesh, and are amplified 4e+07 times. These are VASP's rows round the strongest, with the energy in eV on its own scale and ε₂ along xx, yy and zz, cut of the off-diagonal columns, which aren't used:

```
  31628.803930320824      0.196207731847      0.147001055419      0.111493810555
  31628.828732230842      0.207359931806      0.172316798275      0.122039234980
  31628.853534140857      0.212516315912      0.195113935416      0.117441666386
  31628.878336050871      0.206925967092      0.203349424920      0.102336694869
  31628.903137960890      0.226516093217      0.206209949210      0.096313650139
  31628.927939870904      0.291542217698      0.217609645945      0.100875948370
  31628.952741780919      0.350580190651      0.229873347280      0.103794329937
  31628.977543690937      0.344791877250      0.224453998616      0.100007319161
  31629.002345600951      0.282911163550      0.200298377810      0.093193022049
  31629.027147510966      0.207709534755      0.173794197478      0.087115874084
  31629.051949420984      0.152882880382      0.154791129320      0.084551231186
  31629.076751330998      0.127153163883      0.136820657872      0.087314298704
  31629.101553241013      0.121492553715      0.116362043583      0.093955937690
```

In the strongest row the mean of xx, yy and zz is 0.228, so before any further broadening σ = 31629.0 eV × (0.228/4e+07) × 2626 Å³/(ħc = 1973.3 eV Å) = 0.024 Mb, as 1 Å² is 100 Mb. The table's scale differs from the bands' by a constant, and on theirs that row is at 7.65 eV.

With the PAW file's arbitrary constant, the hole changes the energy by (-1470.086) − (-2059.826) = 589.740 eV, and the lowest empty level is at 4.434 eV. So on the scale with that constant, which isn't the photon's energy, the transitions begin at 594.175 eV. This site stands for Te1, Te2, Te13, Te14, Te16.

A hole in Te17's 1s shell, on a 2×2×2 mesh. The settings with the hole are below, and then the last cycles without it and with it.

```
ENCUT = 450
LREAL = Auto
NBANDS = 274
ISMEAR = 0
SIGMA = 0.03
METAGGA = R2SCAN
ICORELEVEL = 2
CLNT = 3
CLN = 1
CLL = 0
CLZ = 1
NELECT = 520.0

       N       E                     dE             d eps       ncg     rms          rms(c)
DAV:  10    -0.205982793097E+04    0.14596E-03   -0.65140E-04  5040   0.544E-02    0.508E-02
DAV:  11    -0.205982794976E+04   -0.18786E-04   -0.29270E-04  3750   0.292E-02
   1 F= -.20598279E+04 E0= -.20598279E+04  d E =-.330076E-09
the core state eigenenergies are
  29-  1s -31736.2845  2s  -4885.6967  2p  -4391.3156  3s   -976.4195  3p   -814.5197
       3d   -569.9012  4s   -163.6884  4p   -112.9820  4d    -38.4528

       N       E                     dE             d eps       ncg     rms          rms(c)
DAV:  12    -0.146955154209E+04    0.16875E-03   -0.17853E-03  5190   0.817E-02    0.318E-01
DAV:  13    -0.146955150421E+04    0.37882E-04   -0.48457E-04  4770   0.385E-02
   1 F= -.14695515E+04 E0= -.14695515E+04  d E =-.654297E-10
```

The transitions use 1740 bands on a 2×2×2 mesh, and are amplified 4e+07 times. These are VASP's rows round the strongest, with the energy in eV on its own scale and ε₂ along xx, yy and zz, cut of the off-diagonal columns, which aren't used:

```
  31627.077176681971      0.105186031433      0.060926123663      0.037362238942
  31627.101979247971      0.182363651007      0.093033177222      0.045837474525
  31627.126781813971      0.311652524805      0.125576671803      0.061230874367
  31627.151584379975      0.459779956669      0.139547017156      0.081345738936
  31627.176386945976      0.589659634440      0.138433627940      0.096975140427
  31627.201189511976      0.675181248320      0.141760057419      0.099110349710
  31627.225992077980      0.675903609475      0.152674814461      0.092160905686
  31627.250794643980      0.596182092638      0.156918512497      0.091102628342
  31627.275597209980      0.513230634295      0.145324971301      0.106542718845
  31627.300399775984      0.447433729134      0.124461191928      0.130650057698
  31627.325202341985      0.355941593683      0.121248737864      0.140677643941
  31627.350004907985      0.251476258541      0.161595126656      0.131298210063
  31627.374807473989      0.187226749988      0.215392982609      0.128767090739
```

In the strongest row the mean of xx, yy and zz is 0.307, so before any further broadening σ = 31627.2 eV × (0.307/4e+07) × 2626 Å³/(ħc = 1973.3 eV Å) = 0.0323 Mb, as 1 Å² is 100 Mb. The table's scale differs from the bands' by a constant, and on theirs that row is at 5.93 eV.

With the PAW file's arbitrary constant, the hole changes the energy by (-1469.552) − (-2059.828) = 590.276 eV, and the lowest empty level is at 4.329 eV. So on the scale with that constant, which isn't the photon's energy, the transitions begin at 594.605 eV. This site stands for Te5, Te6, Te9, Te17, Te18, Te21.

The K edge of Te18 gave nothing, since the electrons didn't settle.

A hole in Te22's 1s shell, on a 2×2×2 mesh. The settings with the hole are below, and then the last cycles without it and with it.

```
ENCUT = 450
LREAL = Auto
NBANDS = 274
ISMEAR = 0
SIGMA = 0.03
METAGGA = R2SCAN
ICORELEVEL = 2
CLNT = 3
CLN = 1
CLL = 0
CLZ = 1
NELECT = 520.0

       N       E                     dE             d eps       ncg     rms          rms(c)
DAV:  10    -0.205982742655E+04    0.17050E-03   -0.78693E-04  5325   0.586E-02    0.536E-02
DAV:  11    -0.205982744529E+04   -0.18747E-04   -0.29710E-04  3780   0.294E-02
   1 F= -.20598274E+04 E0= -.20598274E+04  d E =-.330456E-09
the core state eigenenergies are
  29-  1s -31737.0120  2s  -4886.4014  2p  -4392.0233  3s   -977.0940  3p   -815.1944
       3d   -570.5782  4s   -164.3145  4p   -113.6032  4d    -39.0546

       N       E                     dE             d eps       ncg     rms          rms(c)
DAV:  14    -0.146913951233E+04   -0.17331E-03   -0.41494E-04  4440   0.419E-02    0.508E-02
DAV:  15    -0.146913955197E+04   -0.39639E-04   -0.99574E-05  2640   0.200E-02
   1 F= -.14691396E+04 E0= -.14691396E+04  d E =-.421404E-10
```

The transitions use 1740 bands on a 2×2×2 mesh, and are amplified 4e+07 times. These are VASP's rows round the strongest, with the energy in eV on its own scale and ε₂ along xx, yy and zz, cut of the off-diagonal columns, which aren't used:

```
  31626.495713962373      0.046953895084      0.061310047952      0.188113397513
  31626.520516442204      0.043116887681      0.038812364614      0.094556762965
  31626.545318922039      0.035509956080      0.069273610699      0.135448298139
  31626.570121401874      0.028838229643      0.172415412068      0.316675483069
  31626.594923881708      0.022742297866      0.328357523864      0.589195370808
  31626.619726361543      0.016187746426      0.448305731839      0.831733624224
  31626.644528841378      0.010876543244      0.463445509675      0.969926338960
  31626.669331321213      0.007352843593      0.392221692312      0.967616175958
  31626.694133801047      0.004983652155      0.274736396351      0.762530630543
  31626.718936280882      0.003947260557      0.148396243137      0.429043064260
  31626.743738760717      0.005250958268      0.059968033040      0.166857002316
  31626.768541240552      0.010168246524      0.028956851498      0.053135450734
  31626.793343720383      0.018517759493      0.049584117191      0.029393542166
```

In the strongest row the mean of xx, yy and zz is 0.481, so before any further broadening σ = 31626.6 eV × (0.481/4e+07) × 2626 Å³/(ħc = 1973.3 eV Å) = 0.0506 Mb, as 1 Å² is 100 Mb. The table's scale differs from the bands' by a constant, and on theirs that row is at 5.35 eV.

With the PAW file's arbitrary constant, the hole changes the energy by (-1469.140) − (-2059.827) = 590.688 eV, and the lowest empty level is at 4.322 eV. So on the scale with that constant, which isn't the photon's energy, the transitions begin at 595.010 eV. This site stands for Te10, Te22.

A hole in Te23's 1s shell, on a 2×2×2 mesh. The hole pulls an empty level down to the valence top or below it, and the gap, which is negative if an empty level of one spin lies under a filled one of the other, goes from 0.24 to 0.03 eV. Electrons flow into that level, and the charge may spread. The settings with the hole are below, and then the last cycles without it and with it.

```
ENCUT = 450
LREAL = Auto
NBANDS = 274
ISMEAR = 0
SIGMA = 0.03
METAGGA = R2SCAN
ICORELEVEL = 2
CLNT = 3
CLN = 1
CLL = 0
CLZ = 1
NELECT = 520.0

       N       E                     dE             d eps       ncg     rms          rms(c)
DAV:  10    -0.205982509074E+04    0.17121E-03   -0.89665E-04  5265   0.596E-02    0.556E-02
DAV:  11    -0.205982511555E+04   -0.24809E-04   -0.30433E-04  3795   0.298E-02
   1 F= -.20598251E+04 E0= -.20598251E+04  d E =-.330345E-09
the core state eigenenergies are
  29-  1s -31736.2600  2s  -4885.6487  2p  -4391.2716  3s   -976.3237  3p   -814.4242
       3d   -569.8103  4s   -163.5114  4p   -112.7965  4d    -38.2385

       N       E                     dE             d eps       ncg     rms          rms(c)
DAV:  19    -0.146956994156E+04   -0.23186E-03   -0.48909E-04  4785   0.359E-02    0.433E-02
DAV:  20    -0.146956996065E+04   -0.19085E-04   -0.35952E-04  3120   0.221E-02
   1 F= -.14695700E+04 E0= -.14695669E+04  d E =-.608559E-02
```

The transitions use 1740 bands on a 2×2×2 mesh, and are amplified 4e+07 times. These are VASP's rows round the strongest, with the energy in eV on its own scale and ε₂ along xx, yy and zz, cut of the off-diagonal columns, which aren't used:

```
  31625.411802212664      0.120813569953      0.003433888103      0.001898752010
  31625.436603390495      0.319544499620      0.008272616567      0.005757225845
  31625.461404568330      0.828859624502      0.020191454670      0.016321928968
  31625.486205746161      1.960883220155      0.046055617510      0.040294608012
  31625.511006923996      3.711542444445      0.084886345186      0.079383942179
  31625.535808101828      5.353188564491      0.120468398882      0.122080857046
  31625.560609279662      5.906895760798      0.132854691574      0.145732964580
  31625.585410457494      4.889138875050      0.111373410032      0.128898220616
  31625.610211635329      2.864177691269      0.066405651078      0.078755942820
  31625.635012813160      1.118413445859      0.026407035898      0.031462445384
  31625.659813990995      0.279924937471      0.006945529926      0.007995252263
  31625.684615168826      0.044504787266      0.001984136674      0.001397710763
  31625.709416346661      0.005638458156      0.002137433449      0.000465223978
```

In the strongest row the mean of xx, yy and zz is 2.06, so before any further broadening σ = 31625.6 eV × (2.06/4e+07) × 2626 Å³/(ħc = 1973.3 eV Å) = 0.217 Mb, as 1 Å² is 100 Mb. The table's scale differs from the bands' by a constant, and on theirs that row is at 4.26 eV.

With the PAW file's arbitrary constant, the hole changes the energy by (-1469.567) − (-2059.825) = 590.258 eV, and the lowest empty level is at 4.222 eV. So on the scale with that constant, which isn't the photon's energy, the transitions begin at 594.480 eV. This site stands for Te20, Te23.

### Al2Te3, a competing phase

Within 0.02 Å its space group is P21/c, and its cell of 40 atoms has these vectors in Å, which fix x, y and z: a₁ = (7.1516, 0.0000, 0.0532); a₂ = (0.0000, 13.3309, 0.0000); a₃ = (0.0636, 0.0000, 14.1685). Each atom's number in VASP's tables for this cell (a supercell has its own), its site and its fractional coordinates are:

(This output is printed above, under “Field gradients at the nuclei of Ta3Al5Te12N2, polymorph S1”.)

(This table is printed above, under “Field gradients at the nuclei of Ta3Al5Te12N2, polymorph S1”.)

Its holes are made in a supercell of 80 atoms, in which a hole's images lie at least 14.3 Å away. The electron leaves the cell, whose charge a uniform background cancels.

With this electronic permittivity, from r²SCAN for independent particles, the images' energy is 0.214 eV.

(This output is printed above, under “Core-level photoemission of Ta3Al5Te12N2, polymorph S1”.)

A hole in Al4's 1s shell, on a 2×2×2 mesh. The settings with the hole are below, and then the last cycles without it and with it.

```
ENCUT = 450
LREAL = Auto
NBANDS = 208
ISMEAR = 0
SIGMA = 0.03
NELECT = 392.0
METAGGA = R2SCAN
ICORELEVEL = 2
CLNT = 1
CLN = 1
CLL = 0
CLZ = 1

       N       E                     dE             d eps       ncg     rms          rms(c)
DAV:   8    -0.147977363290E+04    0.29493E-03   -0.16558E-03  3840   0.739E-02    0.210E-01
DAV:   9    -0.147977356490E+04    0.68000E-04   -0.43699E-05  2025   0.240E-02
   1 F= -.14797736E+04 E0= -.14797736E+04  d E =-.341566E-81
the core state eigenenergies are
   1-  1s  -1527.1607

       N       E                     dE             d eps       ncg     rms          rms(c)
DAV:  18    -0.186878162422E+04    0.28492E-03   -0.13931E-03  3945   0.145E-01    0.172E+00
DAV:  19    -0.186878165912E+04   -0.34900E-04   -0.44445E-04  2895   0.355E-02
   1 F= -.18687817E+04 E0= -.18687817E+04  d E =-.203602E-16
```

The transitions use 1740 bands on a 2×2×2 mesh, and are amplified 90000 times. These are VASP's rows round the strongest, with the energy in eV on its own scale and ε₂ along xx, yy and zz, cut of the off-diagonal columns, which aren't used:

```
   1516.939386398735      0.267144177981      0.008578385569      0.035753049220
   1516.974613816634      0.373028368675      0.020786966594      0.086318566586
   1517.009841234533      0.361202742314      0.055666516614      0.241644584552
   1517.045068652433      0.500927231115      0.090932728740      0.411671199116
   1517.080296070332      0.666180312254      0.076983445503      0.375304314553
   1517.115523488231      1.030633710946      0.109588842588      0.628250653594
   1517.150750906130      1.208163150371      0.212674877668      1.393309466925
   1517.185978324030      0.776002124785      0.232341969004      1.533491686888
   1517.221205741929      0.296482467680      0.227769135364      0.777311109308
   1517.256433159828      0.096724366493      0.363062354977      0.337732542061
   1517.291660577727      0.075077139718      0.593817557921      0.313163849813
   1517.326887995627      0.079185043488      0.631294169040      0.264922186886
   1517.362115413526      0.071714723153      0.459985906875      0.204682047856
```

In the strongest row the mean of xx, yy and zz is 0.938, so before any further broadening σ = 1517.2 eV × (0.938/90000) × 2701 Å³/(ħc = 1973.3 eV Å) = 2.16 Mb, as 1 Å² is 100 Mb. The table's scale differs from the bands' by a constant, and on theirs that row is at 5.61 eV.

With the PAW file's arbitrary constant, the hole changes the energy by (-1868.782) − (-1479.774) = -389.008 eV, and the lowest empty level is at 4.479 eV. So on the scale with that constant, which isn't the photon's energy, the transitions begin at -384.529 eV. This site stands for Al1, Al2, Al3, Al4.

A hole in Te2's 1s shell, on a 2×2×2 mesh. The settings with the hole are below, and then the last cycles without it and with it.

```
ENCUT = 450
LREAL = Auto
NBANDS = 204
ISMEAR = 0
SIGMA = 0.03
METAGGA = R2SCAN
ICORELEVEL = 2
CLNT = 2
CLN = 1
CLL = 0
CLZ = 1
NELECT = 384.0

       N       E                     dE             d eps       ncg     rms          rms(c)
DAV:  10    -0.147979736646E+04    0.11571E-03   -0.10182E-03  3615   0.518E-02    0.922E-02
DAV:  11    -0.147979729980E+04    0.66661E-04   -0.23129E-04  2160   0.339E-02
   1 F= -.14797973E+04 E0= -.14797973E+04  d E =-.136767E-11
the core state eigenenergies are
  33-  1s -31736.0615  2s  -4885.4712  2p  -4391.0912  3s   -976.1780  3p   -814.2784
       3d   -569.6617  4s   -163.4187  4p   -112.7096  4d    -38.1741

       N       E                     dE             d eps       ncg     rms          rms(c)
DAV:  14    -0.889559371255E+03   -0.27879E-03   -0.48842E-03  4005   0.107E-01    0.154E-01
DAV:  15    -0.889559322579E+03    0.48676E-04   -0.52504E-04  3375   0.437E-02
   1 F= -.88955932E+03 E0= -.88955932E+03  d E =-.348772E-20
```

The transitions use 1740 bands on a 2×2×2 mesh, and are amplified 4e+07 times. These are VASP's rows round the strongest, with the energy in eV on its own scale and ε₂ along xx, yy and zz, cut of the off-diagonal columns, which aren't used:

```
  31626.464433843277      0.011449004083      0.061311310699      0.010361617619
  31626.489050253203      0.035696558816      0.190718648004      0.032318800737
  31626.513666663130      0.075646100158      0.405225869651      0.070270354087
  31626.538283073060      0.121236790057      0.659423253886      0.122633649960
  31626.562899482986      0.174413304151      0.974151400544      0.201556422542
  31626.587515892912      0.241015417030      1.369963117314      0.305301523538
  31626.612132302842      0.279949740592      1.594766942409      0.363742675070
  31626.636748712768      0.236859104297      1.343647677521      0.305748208326
  31626.661365122694      0.136355982756      0.769537157909      0.173304863543
  31626.685981532621      0.052023611511      0.291791747931      0.064989715668
  31626.710597942551      0.013716500926      0.072515586167      0.016341768531
  31626.735214352477      0.007272619911      0.013829118915      0.005769087523
  31626.759830762403      0.021109572492      0.010886314644      0.016918332948
```

In the strongest row the mean of xx, yy and zz is 0.746, so before any further broadening σ = 31626.6 eV × (0.746/4e+07) × 2701 Å³/(ħc = 1973.3 eV Å) = 0.0808 Mb, as 1 Å² is 100 Mb. The table's scale differs from the bands' by a constant, and on theirs that row is at 5.31 eV.

With the PAW file's arbitrary constant, the hole changes the energy by (-889.559) − (-1479.797) = 590.238 eV, and the lowest empty level is at 5.228 eV. So on the scale with that constant, which isn't the photon's energy, the transitions begin at 595.466 eV. This site stands for Te2, Te4.

A hole in Te5's 1s shell, on a 2×2×2 mesh. The settings with the hole are below, and then the last cycles without it and with it.

```
ENCUT = 450
LREAL = Auto
NBANDS = 204
ISMEAR = 0
SIGMA = 0.03
METAGGA = R2SCAN
ICORELEVEL = 2
CLNT = 2
CLN = 1
CLL = 0
CLZ = 1
NELECT = 384.0

       N       E                     dE             d eps       ncg     rms          rms(c)
DAV:  10    -0.147979692328E+04    0.19960E-03   -0.90205E-04  3390   0.519E-02    0.659E-02
DAV:  11    -0.147979689349E+04    0.29781E-04   -0.25395E-04  2670   0.284E-02
   1 F= -.14797969E+04 E0= -.14797969E+04  d E =-.302642E-11
the core state eigenenergies are
  33-  1s -31736.8873  2s  -4886.2981  2p  -4391.9178  3s   -977.0079  3p   -815.1082
       3d   -570.4913  4s   -164.2525  4p   -113.5434  4d    -39.0081

       N       E                     dE             d eps       ncg     rms          rms(c)
DAV:  11    -0.888790616166E+03   -0.89206E-03   -0.12683E-02  3735   0.164E-01    0.472E-01
DAV:  12    -0.888790636392E+03   -0.20226E-04   -0.63092E-04  4410   0.497E-02
   1 F= -.88879064E+03 E0= -.88879064E+03  d E =-.756586E-20
```

The transitions use 1740 bands on a 2×2×2 mesh, and are amplified 4e+07 times. These are VASP's rows round the strongest, with the energy in eV on its own scale and ε₂ along xx, yy and zz, cut of the off-diagonal columns, which aren't used:

```
  31626.617302556770      0.007494278405      0.072536098296      0.220642015590
  31626.641924364769      0.026496192162      0.205997491644      0.248134775423
  31626.666546172772      0.092014348485      0.408225765909      0.225319248878
  31626.691167980771      0.242878893575      0.616274682032      0.233510635068
  31626.715789788770      0.468344852375      0.787629647440      0.329907552787
  31626.740411596773      0.696901070005      0.886570691458      0.460597724042
  31626.765033404772      0.877114269123      0.840917333907      0.537677178594
  31626.789655212771      1.004395319672      0.657900843345      0.546100904541
  31626.814277020774      1.030642675904      0.488183412390      0.502804247350
  31626.838898828773      0.876713774312      0.456007406065      0.411910337478
  31626.863520636773      0.623083142445      0.517420539821      0.298350918949
  31626.888142444775      0.470439319161      0.539069457661      0.194626383587
  31626.912764252775      0.451505638318      0.443330956461      0.112881289386
```

In the strongest row the mean of xx, yy and zz is 0.752, so before any further broadening σ = 31626.8 eV × (0.752/4e+07) × 2701 Å³/(ħc = 1973.3 eV Å) = 0.0814 Mb, as 1 Å² is 100 Mb. The table's scale differs from the bands' by a constant, and on theirs that row is at 5.47 eV.

With the PAW file's arbitrary constant, the hole changes the energy by (-888.791) − (-1479.797) = 591.006 eV, and the lowest empty level is at 5.318 eV. So on the scale with that constant, which isn't the photon's energy, the transitions begin at 596.324 eV. This site stands for Te1, Te5.

A hole in Te6's 1s shell, on a 2×2×2 mesh. The settings with the hole are below, and then the last cycles without it and with it.

```
ENCUT = 450
LREAL = Auto
NBANDS = 204
ISMEAR = 0
SIGMA = 0.03
METAGGA = R2SCAN
ICORELEVEL = 2
CLNT = 2
CLN = 1
CLL = 0
CLZ = 1
NELECT = 384.0

       N       E                     dE             d eps       ncg     rms          rms(c)
DAV:   8    -0.147979824135E+04   -0.39653E-03   -0.30701E-03  4035   0.865E-02    0.404E-01
DAV:   9    -0.147979818619E+04    0.55165E-04   -0.58887E-05  2145   0.193E-02
   1 F= -.14797982E+04 E0= -.14797982E+04  d E =-.550237E-12
the core state eigenenergies are
  33-  1s -31736.7426  2s  -4886.1502  2p  -4391.7703  3s   -976.8577  3p   -814.9580
       3d   -570.3411  4s   -164.1006  4p   -113.3918  4d    -38.8561

       N       E                     dE             d eps       ncg     rms          rms(c)
DAV:  13    -0.888892690335E+03   -0.12015E-03   -0.25157E-03  4440   0.103E-01    0.218E-01
DAV:  14    -0.888892709809E+03   -0.19474E-04   -0.73281E-04  3795   0.430E-02
   1 F= -.88889271E+03 E0= -.88889271E+03  d E =-.100115E-10
```

The transitions use 1740 bands on a 2×2×2 mesh, and are amplified 4e+07 times. These are VASP's rows round the strongest, with the energy in eV on its own scale and ε₂ along xx, yy and zz, cut of the off-diagonal columns, which aren't used:

```
  31626.416388712980      0.012659352619      0.093597358150      0.020977640845
  31626.441010107548      0.032119934146      0.233389825739      0.051554796528
  31626.465631502117      0.056250904212      0.393107233987      0.087683621329
  31626.490252896685      0.079493491906      0.503152908801      0.124787672762
  31626.514874291257      0.117042669820      0.631648852134      0.195591593325
  31626.539495685825      0.179507935172      0.881061001675      0.318351977709
  31626.564117080394      0.223857841723      1.096569206132      0.414085451429
  31626.588738474962      0.198330504884      1.011860187895      0.383842208585
  31626.613359869531      0.122238854182      0.652786877644      0.247430436071
  31626.637981264099      0.060224514005      0.288372205445      0.109673063909
  31626.662602658671      0.061920780316      0.089014447048      0.034720777789
  31626.687224053239      0.152644962278      0.032007486237      0.013959247137
  31626.711845447808      0.319466470180      0.043203506899      0.017227817292
```

In the strongest row the mean of xx, yy and zz is 0.578, so before any further broadening σ = 31626.6 eV × (0.578/4e+07) × 2701 Å³/(ħc = 1973.3 eV Å) = 0.0626 Mb, as 1 Å² is 100 Mb. The table's scale differs from the bands' by a constant, and on theirs that row is at 5.26 eV.

With the PAW file's arbitrary constant, the hole changes the energy by (-888.893) − (-1479.798) = 590.905 eV, and the lowest empty level is at 5.168 eV. So on the scale with that constant, which isn't the photon's energy, the transitions begin at 596.074 eV. This site stands for Te3, Te6.

### TaTe3, a competing phase

Within 0.02 Å its space group is P21/m, and its cell of 16 atoms has these vectors in Å, which fix x, y and z: a₁ = (0.0000, -3.7089, 0.0000); a₂ = (-10.7423, 0.0000, 0.0680); a₃ = (3.2217, 0.0000, -11.1471). Each atom's number in VASP's tables for this cell (a supercell has its own), its site and its fractional coordinates are:

(This output is printed above, under “Field gradients at the nuclei of Ta3Al5Te12N2, polymorph S1”.)

(This table is printed above, under “Field gradients at the nuclei of Ta3Al5Te12N2, polymorph S1”.)

Its holes are made in a supercell of 48 atoms, in which a hole's images lie at least 11.1 Å away. It has no gap, so the electron stays in the cell, at the Fermi level.

A hole in Te1's 1s shell, on a 3×3×3 mesh. The settings with the hole are below, and then the last cycles without it and with it.

```
ENCUT = 450
LREAL = Auto
NBANDS = 196
ISMEAR = 0
SIGMA = 0.1
METAGGA = R2SCAN
ICORELEVEL = 2
CLNT = 1
CLN = 1
CLL = 0
CLZ = 1
NELECT = 349.0

       N       E                     dE             d eps       ncg     rms          rms(c)
DAV:   6    -0.151388660494E+04   -0.13023E-04   -0.62672E-04  6489   0.602E-02    0.115E-01
DAV:   7    -0.151388661085E+04   -0.59052E-05   -0.10632E-04  3807   0.294E-02
   1 F= -.15138866E+04 E0= -.15138599E+04  d E =-.534611E-01
the core state eigenenergies are
   1-  1s -31734.6106  2s  -4883.9991  2p  -4389.6206  3s   -974.6989  3p   -812.7992
       3d   -568.1823  4s   -161.9300  4p   -111.2191  4d    -36.6707

       N       E                     dE             d eps       ncg     rms          rms(c)
DAV:  11    -0.918937292140E+03   -0.56233E-04   -0.85192E-04  6390   0.557E-02    0.893E-02
DAV:  12    -0.918937271261E+03    0.20879E-04   -0.11384E-04  4212   0.253E-02
   1 F= -.91893727E+03 E0= -.91891648E+03  d E =-.415757E-01
```

The transitions use 960 bands on a 4×4×4 mesh, and are amplified 4e+07 times. These are VASP's rows round the strongest, with the energy in eV on its own scale and ε₂ along xx, yy and zz, cut of the off-diagonal columns, which aren't used:

```
  31630.433852075734      0.593722074455      0.288054955827      0.386117916579
  31630.458647143860      0.627288221236      0.255455455862      0.386731064928
  31630.483442211982      0.696794536523      0.228398851795      0.406960745148
  31630.508237280104      0.763016060645      0.202498220334      0.440142220151
  31630.533032348230      0.801069236040      0.180335280469      0.483087074909
  31630.557827416353      0.839029728558      0.170984137515      0.546899244421
  31630.582622484475      0.892482273790      0.164500807982      0.603123456322
  31630.607417552601      0.907966448744      0.142448709218      0.592659704752
  31630.632212620723      0.831962481645      0.109640548767      0.522816384392
  31630.657007688846      0.730851721233      0.091693677434      0.479000020454
  31630.681802756972      0.688128740827      0.097495629258      0.501719084604
  31630.706597825094      0.647986322307      0.109762466859      0.538152312473
  31630.731392893216      0.544343172416      0.114385169628      0.550178559730
```

In the strongest row the mean of xx, yy and zz is 0.553, so before any further broadening σ = 31630.6 eV × (0.553/4e+07) × 1330 Å³/(ħc = 1973.3 eV Å) = 0.0295 Mb, as 1 Å² is 100 Mb. The table's scale differs from the bands' by a constant, and on theirs that row is at 9.28 eV.

With the PAW file's arbitrary constant, the hole changes the energy by (-918.916) − (-1513.860) = 594.943 eV, and the lowest empty level is at 6.846 eV, with the Fermi level at 6.816. So on the scale with that constant, which isn't the photon's energy, the transitions begin at 594.974 eV. This site stands for Te1, Te3, Te4.

A hole in Te5's 1s shell, on a 3×3×3 mesh. The settings with the hole are below, and then the last cycles without it and with it.

```
ENCUT = 450
LREAL = Auto
NBANDS = 196
ISMEAR = 0
SIGMA = 0.1
METAGGA = R2SCAN
ICORELEVEL = 2
CLNT = 1
CLN = 1
CLL = 0
CLZ = 1
NELECT = 349.0

       N       E                     dE             d eps       ncg     rms          rms(c)
DAV:   6    -0.151388517435E+04   -0.25537E-04   -0.59794E-04  6489   0.544E-02    0.107E-01
DAV:   7    -0.151388517482E+04   -0.47417E-06   -0.90413E-05  3843   0.275E-02
   1 F= -.15138852E+04 E0= -.15138584E+04  d E =-.534661E-01
the core state eigenenergies are
   1-  1s -31734.3271  2s  -4883.7236  2p  -4389.3448  3s   -974.4245  3p   -812.5248
       3d   -567.9079  4s   -161.6600  4p   -110.9507  4d    -36.4089

       N       E                     dE             d eps       ncg     rms          rms(c)
DAV:  13    -0.919332021192E+03   -0.92684E-04   -0.73367E-04  5562   0.491E-02    0.909E-02
DAV:  14    -0.919332025086E+03   -0.38936E-05   -0.48780E-05  3834   0.153E-02
   1 F= -.91933203E+03 E0= -.91931197E+03  d E =-.401007E-01
```

The transitions use 960 bands on a 4×4×4 mesh, and are amplified 4e+07 times. These are VASP's rows round the strongest, with the energy in eV on its own scale and ε₂ along xx, yy and zz, cut of the off-diagonal columns, which aren't used:

```
  31630.083209870620      0.152901750506      0.550683425987      0.627355683652
  31630.108005492959      0.151329595950      0.493093412370      0.609436305897
  31630.132801115295      0.139994079072      0.467089836765      0.598021235773
  31630.157596737630      0.129442966307      0.500583486560      0.659132588867
  31630.182392359970      0.126999363394      0.530392354422      0.800391297049
  31630.207187982305      0.130921926911      0.522346710087      0.952024936594
  31630.231983604644      0.131159578139      0.524868074104      1.016040760947
  31630.256779226980      0.123290501166      0.554358851262      0.959906174102
  31630.281574849319      0.116396544566      0.563216759679      0.861667217051
  31630.306370471655      0.118698130390      0.517738201577      0.790382534512
  31630.331166093991      0.122724305474      0.443567080413      0.716131316492
  31630.355961716330      0.114961591619      0.387555148233      0.598928049777
  31630.380757338666      0.099406098058      0.361040445478      0.461680232160
```

In the strongest row the mean of xx, yy and zz is 0.557, so before any further broadening σ = 31630.2 eV × (0.557/4e+07) × 1330 Å³/(ħc = 1973.3 eV Å) = 0.0297 Mb, as 1 Å² is 100 Mb. The table's scale differs from the bands' by a constant, and on theirs that row is at 8.93 eV.

With the PAW file's arbitrary constant, the hole changes the energy by (-919.312) − (-1513.858) = 594.546 eV, and the lowest empty level is at 6.857 eV, with the Fermi level at 6.833. So on the scale with that constant, which isn't the photon's energy, the transitions begin at 594.570 eV. This site stands for Te2, Te5, Te6.

### TaTe2, a competing phase

Within 0.02 Å its space group is C2/m, and its cell of 27 atoms has these vectors in Å, which fix x, y and z: a₁ = (7.5369, -5.4768, -0.0455); a₂ = (7.5369, 5.4768, -0.0455); a₃ = (-3.3632, 0.0000, 8.8171). Each atom's number in VASP's tables for this cell (a supercell has its own), its site and its fractional coordinates are:

(This output is printed above, under “Field gradients at the nuclei of Ta3Al5Te12N2, polymorph S1”.)

(This table is printed above, under “Field gradients at the nuclei of Ta3Al5Te12N2, polymorph S1”.)

Its holes are made in a supercell of 54 atoms, in which a hole's images lie at least 11.0 Å away. It has no gap, so the electron stays in the cell, at the Fermi level.

A hole in Te2's 1s shell, on a 4×4×3 mesh. The settings with the hole are below, and then the last cycles without it and with it.

```
ENCUT = 450
LREAL = Auto
NBANDS = 232
ISMEAR = 0
SIGMA = 0.1
METAGGA = R2SCAN
ICORELEVEL = 2
CLNT = 1
CLN = 1
CLL = 0
CLZ = 1
NELECT = 415.0

       N       E                     dE             d eps       ncg     rms          rms(c)
DAV:   8    -0.181220638417E+04   -0.16628E-04   -0.56886E-04  8650   0.481E-02    0.460E-02
DAV:   9    -0.181220638975E+04   -0.55770E-05   -0.39502E-05  4790   0.158E-02
   1 F= -.18122064E+04 E0= -.18121679E+04  d E =-.770716E-01
the core state eigenenergies are
   1-  1s -31734.3897  2s  -4883.7857  2p  -4389.4067  3s   -974.4870  3p   -812.5873
       3d   -567.9706  4s   -161.7203  4p   -111.0101  4d    -36.4661

       N       E                     dE             d eps       ncg     rms          rms(c)
DAV:  11    -0.121797515056E+04   -0.29524E-03   -0.23397E-03  9340   0.844E-02    0.679E-02
DAV:  12    -0.121797514392E+04    0.66308E-05   -0.37325E-04  8320   0.368E-02
   1 F= -.12179751E+04 E0= -.12179389E+04  d E =-.724694E-01
```

The transitions use 1020 bands on a 4×4×3 mesh, and are amplified 4e+07 times. These are VASP's rows round the strongest, with the energy in eV on its own scale and ε₂ along xx, yy and zz, cut of the off-diagonal columns, which aren't used:

```
  31631.172567299178      0.324067096894      0.199741266960      0.331108899092
  31631.197348186455      0.346802451081      0.219695117827      0.336854351138
  31631.222129073733      0.370964035284      0.237213601656      0.345443001484
  31631.246909961006      0.371159974149      0.273165879890      0.347328469520
  31631.271690848283      0.375486436754      0.349984191775      0.370960524816
  31631.296471735561      0.425026539099      0.418297637424      0.428016860350
  31631.321252622838      0.485030336861      0.409888928382      0.472536873948
  31631.346033510112      0.486776257486      0.348797284354      0.449742967748
  31631.370814397389      0.443938999902      0.304977693742      0.381245432419
  31631.395595284666      0.400679710945      0.286192904096      0.323303275455
  31631.420376171944      0.352374734919      0.265452719695      0.281786933667
  31631.445157059217      0.296831618978      0.239661036374      0.242423428985
  31631.469937946495      0.251099780223      0.210655831264      0.213351009019
```

In the strongest row the mean of xx, yy and zz is 0.456, so before any further broadening σ = 31631.3 eV × (0.456/4e+07) × 1452 Å³/(ħc = 1973.3 eV Å) = 0.0265 Mb, as 1 Å² is 100 Mb. The table's scale differs from the bands' by a constant, and on theirs that row is at 10.02 eV.

With the PAW file's arbitrary constant, the hole changes the energy by (-1217.939) − (-1812.168) = 594.229 eV, and the lowest empty level is at 6.372 eV, with the Fermi level at 6.372. So on the scale with that constant, which isn't the photon's energy, the transitions begin at 594.229 eV. This site stands for Te1, Te2, Te3, Te4, Te5, Te6.

### AlN, a competing phase

Within 0.02 Å its space group is P63mc, and its cell of 4 atoms has these vectors in Å, which fix x, y and z: a₁ = (3.1020, 0.0000, 0.0000); a₂ = (-1.5510, 2.6864, 0.0000); a₃ = (0.0000, 0.0000, 4.9678). Each atom's number in VASP's tables for this cell (a supercell has its own), its site and its fractional coordinates are:

```
  1 N1    0.66667 0.33333 0.88091
  2 N1    0.33333 0.66667 0.38091
  3 Al1   0.66667 0.33333 0.49909
  4 Al1   0.33333 0.66667 0.99909
```

| Site | Atoms in the cell | Neighbours (within 1.2 times either atom's nearest, as they are or scaled by covalent radii, with no atom but hydrogen between; a cation among anions lists only those) |
| --- | --- | --- |
| N1 | 2 | 4 Al at 1.88–1.90 Å |
| Al1 | 2 | 4 N at 1.88–1.90 Å |

Its holes are made in a supercell of 64 atoms, in which a hole's images lie at least 9.6 Å away. The electron leaves the cell, whose charge a uniform background cancels.

With this electronic permittivity, from r²SCAN for independent particles, the images' energy is 0.573 eV.

```
  frequency dependent      REAL DIELECTRIC FUNCTION (independent particle, no local field effects) density-density
     E(ev)        X           Y           Z
  ------------------------------------------------
    0.000000    4.107125    4.107125    4.271210
```

Only the diagonal is shown and used.

A hole in N1's 1s shell, on a 3×2×2 mesh. The settings with the hole are below, and then the last cycles without it and with it.

(This output is printed above, under “Core-level photoemission of Ta3Al5Te12N2, polymorph S1”.)

The transitions use 512 bands on a 4×3×3 mesh, and are amplified 6000 times. These are VASP's rows round the strongest, with the energy in eV on its own scale and ε₂ along xx, yy and zz, cut of the off-diagonal columns, which aren't used:

```
    397.088602906615      1.448639709277      1.532672692253      1.963846539948
    397.107458883749      1.318940188240      1.397492268720      1.750108780748
    397.126314860884      1.258839299714      1.336669671680      1.469145261294
    397.145170838018      1.406889299952      1.440644399101      1.221179038491
    397.164026815153      1.759768754249      1.649843853086      1.091818536200
    397.182882792287      2.141132615300      1.807385705151      1.067926546035
    397.201738769422      2.335576092996      1.807990789399      1.082588701119
    397.220594746556      2.266121019788      1.671803587347      1.121430283848
    397.239450723691      2.020039138796      1.481486598086      1.217675526173
    397.258306700825      1.721328601298      1.297625238512      1.351575185855
    397.277162677959      1.439215796024      1.153040242384      1.430411086057
    397.296018655094      1.208804657231      1.081006372903      1.386582477224
    397.314874632228      1.058053364182      1.098020184268      1.243312958692
```

In the strongest row the mean of xx, yy and zz is 1.74, so before any further broadening σ = 397.2 eV × (1.74/6000) × 662 Å³/(ħc = 1973.3 eV Å) = 3.87 Mb, as 1 Å² is 100 Mb. The table's scale differs from the bands' by a constant, and on theirs that row is at 12.48 eV.

With the PAW file's arbitrary constant, the hole changes the energy by (-706.847) − (-615.149) = -91.698 eV, and the lowest empty level is at 10.738 eV. So on the scale with that constant, which isn't the photon's energy, the transitions begin at -80.960 eV. This site stands for N1.

A hole in Al1's 1s shell, on a 3×2×2 mesh. The settings with the hole are below, and then the last cycles without it and with it.

```
ENCUT = 450
LREAL = Auto
NBANDS = 142
ISMEAR = 0
SIGMA = 0.03
NELECT = 264.0
METAGGA = R2SCAN
ICORELEVEL = 2
CLNT = 2
CLN = 1
CLL = 0
CLZ = 1

       N       E                     dE             d eps       ncg     rms          rms(c)
DAV:   9    -0.615099889063E+03   -0.81195E-04   -0.36034E-05  1322   0.435E-02    0.260E-02
DAV:  10    -0.615099867195E+03    0.21868E-04   -0.19471E-05  1286   0.215E-02
   1 F= -.61509987E+03 E0= -.61509987E+03  d E =-.262285E-50
the core state eigenenergies are
  33-  1s  -1521.3893

       N       E                     dE             d eps       ncg     rms          rms(c)
DAV:  18    -0.100903065750E+04    0.16176E-03   -0.69336E-04  2360   0.734E-02    0.132E+00
DAV:  19    -0.100903061854E+04    0.38956E-04   -0.24501E-05  1376   0.209E-02
   1 F= -.10090306E+04 E0= -.10090306E+04  d E =-.100573E-18
```

The transitions use 512 bands on a 4×3×3 mesh, and are amplified 90000 times. These are VASP's rows round the strongest, with the energy in eV on its own scale and ε₂ along xx, yy and zz, cut of the off-diagonal columns, which aren't used:

```
   1523.021964163657      0.396692711975      0.323315511313      0.082135925847
   1523.056939050304      0.522427922263      0.573876755197      0.129103161866
   1523.091913936951      0.775335605068      0.904565433844      0.245953030585
   1523.126888823598      0.992441737764      1.209073662033      0.421964945947
   1523.161863710245      1.223761065119      1.541415305950      0.609653907946
   1523.196838596892      1.580294184548      2.015585158154      0.668288995386
   1523.231813483539      1.846759463848      2.395587627147      0.602682125970
   1523.266788370187      1.882408374451      2.171881784849      0.551255828104
   1523.301763256834      1.725440224972      1.595932922892      0.610004448707
   1523.336738143481      1.823174766421      1.467246368139      0.888537519455
   1523.371713030128      1.908530445738      1.477724990914      1.115835287708
   1523.406687916775      1.437370686614      1.001142111054      1.183076590582
   1523.441662803422      0.884970821145      0.516983955673      1.282593389653
```

In the strongest row the mean of xx, yy and zz is 1.62, so before any further broadening σ = 1523.2 eV × (1.62/90000) × 662 Å³/(ħc = 1973.3 eV Å) = 0.918 Mb, as 1 Å² is 100 Mb. The table's scale differs from the bands' by a constant, and on theirs that row is at 11.69 eV.

With the PAW file's arbitrary constant, the hole changes the energy by (-1009.031) − (-615.100) = -393.931 eV, and the lowest empty level is at 10.782 eV. So on the scale with that constant, which isn't the photon's energy, the transitions begin at -383.148 eV. This site stands for Al1.

### The spectra

Each is the mean over directions and sites, broadened by a Gaussian of 0.7 eV and a Lorentzian of 0.4 eV. Energies are counted from where the reference's curve first reaches half its greatest height. Two crystals' maxima need not be the same features. So the reference's whole curve is moved, in steps of 0.01 eV up to 4 either way, and scaled, until it fits the other best by least squares, leaving out the last 4 eV. The misfit is the root mean square of what is left, as a share of the curve's own, and the shift is given only where that is under 15%. Transitions are kept up to 20 eV above the lowest empty level, or until bands run out, so an edge with weak low states ends soon after its main peak. A charged cell's images would raise a tightly bound final state by their energy and lower a free one by as much, so they aren't corrected for. The error bar is the largest of the difference between two crystals' image energies, the fit's own uncertainty, taken as half the range of shifts whose misfit is within a tenth of the best, and the spectra's step of 0.05 eV. Ta's edge in Ta3Al5Te12N2 wasn't calculated. Te's curve in S2 rests only on Te3, Te7, Te8, Te13, Te17, Te22 and Te23 (of 24 sites). No edge came from Te18, which may differ. In S2 these sites' edges stand in for their element's other sites: Al2, Al3, Al4 and Al7 (of 10 sites). A hole on Te closes or all but closes the gap in Ta3Al5Te12N2, so its charge may spread there.

#### N

The curves' zero, the half height of AlN's, lies at -79.81 eV on the scale with the file's constant. The cross-sections are in Mb per atom.

| Energy (eV) | Ta3Al5Te12N2 (S1) | AlN |
| --- | --- | --- |
| -7.50 | 0.00264 | 0 |
| -7.25 | 0.00383 | 0 |
| -7.00 | 0.00509 | 0 |
| -6.75 | 0.00648 | 0 |
| -6.50 | 0.008 | 0 |
| -6.25 | 0.00969 | 0 |
| -6.00 | 0.0116 | 0 |
| -5.75 | 0.0137 | 0 |
| -5.50 | 0.0163 | 0 |
| -5.25 | 0.0197 | 0.0034 |
| -5.00 | 0.0242 | 0.00476 |
| -4.75 | 0.0305 | 0.00609 |
| -4.50 | 0.0397 | 0.00737 |
| -4.25 | 0.0533 | 0.00871 |
| -4.00 | 0.0712 | 0.0102 |
| -3.75 | 0.0914 | 0.012 |
| -3.50 | 0.116 | 0.0138 |
| -3.25 | 0.155 | 0.0161 |
| -3.00 | 0.226 | 0.0193 |
| -2.75 | 0.353 | 0.0232 |
| -2.50 | 0.553 | 0.0281 |
| -2.25 | 0.82 | 0.034 |
| -2.00 | 1.11 | 0.0414 |
| -1.75 | 1.36 | 0.0515 |
| -1.50 | 1.52 | 0.0659 |
| -1.25 | 1.57 | 0.089 |
| -1.00 | 1.56 | 0.129 |
| -0.75 | 1.51 | 0.201 |
| -0.50 | 1.44 | 0.34 |
| -0.25 | 1.36 | 0.607 |
| +0.00 | 1.29 | 1.04 |
| +0.25 | 1.25 | 1.55 |
| +0.50 | 1.24 | 1.89 |
| +0.75 | 1.25 | 1.91 |
| +1.00 | 1.23 | 1.71 |
| +1.25 | 1.18 | 1.46 |
| +1.50 | 1.12 | 1.27 |
| +1.75 | 1.09 | 1.16 |
| +2.00 | 1.05 | 1.1 |
| +2.25 | 0.996 | 1.12 |
| +2.50 | 0.933 | 1.27 |
| +2.75 | 0.877 | 1.53 |
| +3.00 | 0.837 | 1.76 |
| +3.25 | 0.816 | 1.85 |
| +3.50 | 0.807 | 1.79 |
| +3.75 | 0.797 | 1.69 |
| +4.00 | 0.785 | 1.6 |
| +4.25 | 0.777 | 1.55 |
| +4.50 | 0.777 | 1.5 |
| +4.75 | 0.783 | 1.44 |
| +5.00 | 0.794 | 1.36 |
| +5.25 | 0.809 | 1.33 |
| +5.50 | 0.821 | 1.42 |
| +5.75 | 0.829 | 1.59 |
| +6.00 | 0.83 | 1.7 |
| +6.25 | 0.817 | 1.69 |
| +6.50 | 0.791 | 1.55 |
| +6.75 | 0.76 | 1.32 |
| +7.00 | 0.734 | 1.09 |
| +7.25 | 0.715 | 0.914 |
| +7.50 | 0.703 | 0.775 |
| +7.75 | 0.695 | 0.646 |
| +8.00 | 0.688 | 0.531 |
| +8.25 | 0.677 | 0.45 |
| +8.50 | 0.666 | 0.406 |
| +8.75 | 0.658 | 0.395 |
| +9.00 | 0.652 | 0.412 |
| +9.25 | 0.644 | 0.445 |
| +9.50 | 0.639 | 0.487 |
| +9.75 | 0.64 | 0.534 |
| +10.00 | 0.647 | 0.572 |
| +10.25 | 0.656 | 0.594 |
| +10.50 | 0.669 | 0.613 |
| +10.75 | 0.684 | 0.636 |
| +11.00 | 0.696 | 0.64 |
| +11.25 | 0.704 | 0.6 |
| +11.50 | 0.71 | 0.52 |
| +11.75 | 0.715 | 0.427 |
| +12.00 | 0.718 | 0.355 |
| +12.25 | 0.722 | 0.315 |
| +12.50 | 0.727 | 0.306 |
| +12.75 | 0.732 | 0.321 |
| +13.00 | 0.737 | 0.356 |
| +13.25 | 0.742 | 0.408 |
| +13.50 | 0.748 | 0.469 |
| +13.75 | 0.753 | 0.532 |
| +14.00 | 0.759 | 0.576 |
| +14.25 | 0.763 | 0.585 |
| +14.50 |  | 0.563 |
| +14.75 |  | 0.523 |
| +15.00 |  | 0.487 |
| +15.25 |  | 0.475 |
| +15.50 |  | 0.487 |
| +15.75 |  | 0.516 |
| +16.00 |  | 0.555 |
| +16.25 |  | 0.604 |
| +16.50 |  | 0.676 |
| +16.75 |  | 0.778 |
| +17.00 |  | 0.892 |
| +17.25 |  | 0.993 |
| +17.50 |  | 1.08 |

#### Al

The curves' zero, the half height of Al2Te3's, lies at -383.80 eV on the scale with the file's constant. The cross-sections are in Mb per atom.

| Energy (eV) | Ta3Al5Te12N2 (S1) | Al2Te3 | AlN |
| --- | --- | --- | --- |
| -4.80 | 0.0013 | 0.00135 | 0 |
| -4.55 | 0.00161 | 0.00166 | 0 |
| -4.30 | 0.00194 | 0.00202 | 0 |
| -4.05 | 0.00231 | 0.00245 | 0.000656 |
| -3.80 | 0.00272 | 0.00289 | 0.000877 |
| -3.55 | 0.00322 | 0.00337 | 0.00106 |
| -3.30 | 0.00381 | 0.00394 | 0.00125 |
| -3.05 | 0.00453 | 0.00458 | 0.00145 |
| -2.80 | 0.00546 | 0.00535 | 0.00167 |
| -2.55 | 0.0067 | 0.0063 | 0.00192 |
| -2.30 | 0.00848 | 0.00749 | 0.00221 |
| -2.05 | 0.0112 | 0.00904 | 0.00255 |
| -1.80 | 0.0155 | 0.0112 | 0.00295 |
| -1.55 | 0.0225 | 0.0144 | 0.00344 |
| -1.30 | 0.0327 | 0.0198 | 0.00408 |
| -1.05 | 0.0477 | 0.0286 | 0.00496 |
| -0.80 | 0.071 | 0.0421 | 0.00608 |
| -0.55 | 0.108 | 0.0649 | 0.00759 |
| -0.30 | 0.161 | 0.116 | 0.00969 |
| -0.05 | 0.222 | 0.221 | 0.0128 |
| +0.20 | 0.274 | 0.365 | 0.018 |
| +0.45 | 0.309 | 0.459 | 0.028 |
| +0.70 | 0.327 | 0.45 | 0.0502 |
| +0.95 | 0.329 | 0.395 | 0.1 |
| +1.20 | 0.316 | 0.359 | 0.191 |
| +1.45 | 0.295 | 0.347 | 0.295 |
| +1.70 | 0.274 | 0.333 | 0.347 |
| +1.95 | 0.259 | 0.307 | 0.316 |
| +2.20 | 0.249 | 0.274 | 0.247 |
| +2.45 | 0.238 | 0.242 | 0.188 |
| +2.70 | 0.224 | 0.214 | 0.154 |
| +2.95 | 0.203 | 0.188 | 0.135 |
| +3.20 | 0.181 | 0.166 | 0.121 |
| +3.45 | 0.161 | 0.146 | 0.111 |
| +3.70 | 0.149 | 0.129 | 0.104 |
| +3.95 | 0.141 | 0.116 | 0.102 |
| +4.20 | 0.133 | 0.106 | 0.113 |
| +4.45 | 0.125 | 0.097 | 0.143 |
| +4.70 | 0.12 | 0.0899 | 0.181 |
| +4.95 | 0.114 | 0.0886 | 0.209 |
| +5.20 | 0.109 | 0.0939 | 0.219 |
| +5.45 | 0.106 | 0.101 | 0.22 |
| +5.70 | 0.105 | 0.107 | 0.219 |
| +5.95 | 0.105 | 0.11 | 0.22 |
| +6.20 | 0.105 | 0.114 | 0.227 |
| +6.45 | 0.107 | 0.119 | 0.247 |
| +6.70 | 0.11 | 0.125 | 0.288 |
| +6.95 | 0.114 | 0.129 | 0.339 |
| +7.20 | 0.116 | 0.132 | 0.365 |
| +7.45 | 0.115 | 0.134 | 0.336 |
| +7.70 | 0.113 | 0.133 | 0.277 |
| +7.95 | 0.111 | 0.129 | 0.228 |
| +8.20 | 0.109 | 0.124 | 0.195 |
| +8.45 | 0.108 | 0.121 | 0.169 |
| +8.70 | 0.108 | 0.118 | 0.151 |
| +8.95 | 0.109 | 0.116 | 0.138 |
| +9.20 | 0.11 | 0.114 | 0.128 |
| +9.45 | 0.111 | 0.113 | 0.119 |
| +9.70 | 0.111 | 0.112 | 0.113 |
| +9.95 | 0.111 | 0.11 | 0.118 |
| +10.20 | 0.112 | 0.107 | 0.136 |
| +10.45 | 0.112 | 0.105 | 0.163 |
| +10.70 | 0.113 | 0.104 | 0.189 |
| +10.95 | 0.115 | 0.102 | 0.203 |
| +11.20 | 0.116 | 0.0999 | 0.202 |
| +11.45 | 0.117 | 0.0984 | 0.191 |
| +11.70 | 0.116 | 0.0987 | 0.175 |
| +11.95 | 0.114 | 0.101 | 0.157 |
| +12.20 | 0.114 | 0.102 | 0.142 |
| +12.45 | 0.113 | 0.101 | 0.132 |
| +12.70 | 0.113 | 0.0994 | 0.121 |
| +12.95 | 0.113 | 0.0978 | 0.107 |
| +13.20 | 0.114 | 0.0966 | 0.0901 |
| +13.45 | 0.115 | 0.0954 | 0.0765 |
| +13.70 | 0.116 | 0.0938 | 0.0684 |
| +13.95 | 0.115 | 0.0919 | 0.0659 |
| +14.20 | 0.115 | 0.0902 | 0.0675 |
| +14.45 | 0.114 | 0.0897 | 0.0725 |
| +14.70 | 0.112 | 0.0911 | 0.0804 |
| +14.95 | 0.11 | 0.0933 | 0.0891 |
| +15.20 | 0.108 | 0.0949 | 0.097 |
| +15.45 | 0.106 | 0.0956 | 0.103 |
| +15.70 | 0.105 | 0.0952 | 0.107 |
| +15.95 | 0.104 | 0.0942 | 0.107 |
| +16.20 | 0.104 | 0.0924 | 0.104 |
| +16.45 | 0.104 | 0.0897 | 0.0991 |
| +16.70 | 0.104 | 0.0876 | 0.0961 |
| +16.95 | 0.104 | 0.0867 | 0.0971 |
| +17.20 |  | 0.0861 | 0.101 |
| +17.45 |  | 0.0851 | 0.106 |
| +17.70 |  | 0.0842 | 0.114 |
| +17.95 |  | 0.0832 | 0.127 |
| +18.20 |  |  | 0.143 |
| +18.45 |  |  | 0.158 |
| +18.70 |  |  | 0.171 |
| +18.95 |  |  | 0.181 |
| +19.20 |  |  | 0.185 |
| +19.45 |  |  | 0.18 |

#### Te

The curves' zero, the half height of Al2Te3's, lies at 595.72 eV on the scale with the file's constant. The cross-sections are in Mb per atom.

| Energy (eV) | Ta3Al5Te12N2 (S1) | Al2Te3 | TaTe3 | TaTe2 |
| --- | --- | --- | --- | --- |
| -4.55 | 0.0000788 | 0.0000649 | 0.0000936 | 0.000081 |
| -4.30 | 0.0000968 | 0.0000788 | 0.000113 | 0.0000971 |
| -4.05 | 0.000118 | 0.0000939 | 0.000136 | 0.000119 |
| -3.80 | 0.000142 | 0.000111 | 0.000161 | 0.000147 |
| -3.55 | 0.000171 | 0.000129 | 0.00019 | 0.000181 |
| -3.30 | 0.000208 | 0.000152 | 0.000224 | 0.000223 |
| -3.05 | 0.000256 | 0.000178 | 0.000265 | 0.000276 |
| -2.80 | 0.000323 | 0.000209 | 0.000318 | 0.000353 |
| -2.55 | 0.00043 | 0.000248 | 0.000388 | 0.000477 |
| -2.30 | 0.000626 | 0.000296 | 0.000489 | 0.000716 |
| -2.05 | 0.00105 | 0.000359 | 0.000654 | 0.00123 |
| -1.80 | 0.00193 | 0.000444 | 0.000957 | 0.00224 |
| -1.55 | 0.00336 | 0.000568 | 0.00154 | 0.00375 |
| -1.30 | 0.00484 | 0.000769 | 0.0026 | 0.00528 |
| -1.05 | 0.00566 | 0.00115 | 0.00426 | 0.00625 |
| -0.80 | 0.00568 | 0.00195 | 0.00635 | 0.00659 |
| -0.55 | 0.00529 | 0.00348 | 0.00846 | 0.00657 |
| -0.30 | 0.00515 | 0.00571 | 0.0103 | 0.00665 |
| -0.05 | 0.00581 | 0.00828 | 0.0121 | 0.00717 |
| +0.20 | 0.00732 | 0.0112 | 0.0136 | 0.00796 |
| +0.45 | 0.00925 | 0.0144 | 0.0149 | 0.00855 |
| +0.70 | 0.0111 | 0.0168 | 0.0157 | 0.00875 |
| +0.95 | 0.0124 | 0.0172 | 0.016 | 0.00873 |
| +1.20 | 0.0132 | 0.0158 | 0.0158 | 0.00909 |
| +1.45 | 0.0134 | 0.0141 | 0.0155 | 0.0104 |
| +1.70 | 0.0131 | 0.0128 | 0.015 | 0.0122 |
| +1.95 | 0.0123 | 0.0118 | 0.0139 | 0.0137 |
| +2.20 | 0.0114 | 0.011 | 0.0122 | 0.0136 |
| +2.45 | 0.0104 | 0.0105 | 0.0104 | 0.0121 |
| +2.70 | 0.00956 | 0.0101 | 0.00871 | 0.00999 |
| +2.95 | 0.00886 | 0.0097 | 0.00716 | 0.00806 |
| +3.20 | 0.00847 | 0.00923 | 0.00585 | 0.00678 |
| +3.45 | 0.00843 | 0.00867 | 0.00492 | 0.00617 |
| +3.70 | 0.00856 | 0.00811 | 0.00436 | 0.00604 |
| +3.95 | 0.00858 | 0.00762 | 0.00404 | 0.00606 |
| +4.20 | 0.00844 | 0.00717 | 0.00391 | 0.00605 |
| +4.45 | 0.00828 | 0.00679 | 0.004 | 0.00605 |
| +4.70 | 0.00818 | 0.00655 | 0.00428 | 0.00616 |
| +4.95 | 0.00817 | 0.00649 | 0.00468 | 0.00639 |
| +5.20 | 0.00825 | 0.00665 | 0.00512 | 0.00677 |
| +5.45 | 0.00841 | 0.00706 | 0.0056 | 0.00722 |
| +5.70 | 0.00857 | 0.00768 | 0.00611 | 0.00764 |
| +5.95 | 0.00867 | 0.00833 | 0.0066 | 0.00796 |
| +6.20 | 0.00868 | 0.00884 | 0.00703 | 0.00821 |
| +6.45 | 0.00863 | 0.00905 | 0.00747 | 0.00837 |
| +6.70 | 0.00861 | 0.00899 | 0.00796 | 0.00851 |
| +6.95 | 0.00868 | 0.00884 | 0.00841 | 0.00874 |
| +7.20 | 0.00881 | 0.00874 | 0.00874 | 0.00911 |
| +7.45 | 0.00893 | 0.00875 | 0.0089 | 0.00956 |
| +7.70 | 0.00897 | 0.0089 | 0.0089 | 0.00993 |
| +7.95 | 0.0089 | 0.00912 | 0.00878 | 0.0101 |
| +8.20 | 0.00878 | 0.0093 | 0.00867 | 0.0102 |
| +8.45 | 0.00866 | 0.00937 | 0.00865 | 0.0102 |
| +8.70 | 0.00854 | 0.00928 | 0.0087 | 0.0102 |
| +8.95 | 0.00842 | 0.00906 | 0.00874 | 0.0101 |
| +9.20 | 0.00832 | 0.00881 | 0.00882 | 0.00994 |
| +9.45 | 0.00825 | 0.00862 | 0.00896 | 0.00988 |
| +9.70 | 0.00822 | 0.00849 | 0.00917 | 0.00992 |
| +9.95 | 0.00827 | 0.0084 | 0.00942 | 0.01 |
| +10.20 | 0.00839 | 0.00832 | 0.00964 | 0.01 |
| +10.45 | 0.00852 | 0.00829 | 0.00969 | 0.00997 |
| +10.70 | 0.00858 | 0.0083 | 0.00948 | 0.0098 |
| +10.95 | 0.00858 | 0.00832 | 0.00911 | 0.00956 |
| +11.20 | 0.00856 | 0.0083 | 0.00875 | 0.0093 |
| +11.45 | 0.00856 | 0.00828 | 0.00851 | 0.00907 |
| +11.70 | 0.00862 | 0.00831 | 0.00838 | 0.00895 |
| +11.95 | 0.00866 | 0.00834 | 0.00828 | 0.00895 |
| +12.20 | 0.00862 | 0.00834 | 0.00818 | 0.00896 |
| +12.45 | 0.00849 | 0.00831 | 0.00812 | 0.00891 |
| +12.70 | 0.0083 | 0.00826 | 0.00816 | 0.00881 |
| +12.95 | 0.00813 | 0.00819 | 0.00828 | 0.00864 |
| +13.20 | 0.00806 | 0.00817 | 0.0084 | 0.00835 |
| +13.45 | 0.00805 | 0.00821 | 0.00853 | 0.00797 |
| +13.70 | 0.00805 | 0.00827 | 0.0087 | 0.00765 |
| +13.95 | 0.00809 | 0.00827 | 0.00887 | 0.00745 |
| +14.20 | 0.00816 | 0.00821 | 0.00898 | 0.00734 |
| +14.45 | 0.0082 | 0.00818 | 0.00899 | 0.00729 |
| +14.70 | 0.00819 | 0.00825 | 0.00886 | 0.00734 |
| +14.95 | 0.00814 | 0.00843 | 0.00859 | 0.00755 |
| +15.20 | 0.00807 | 0.00864 | 0.00822 | 0.00776 |
| +15.45 | 0.00796 | 0.00882 | 0.00785 | 0.00773 |
| +15.70 | 0.00785 | 0.00898 | 0.00755 | 0.00747 |
| +15.95 | 0.00776 | 0.00913 | 0.00737 | 0.00717 |
| +16.20 | 0.0077 | 0.0092 | 0.00729 | 0.00695 |
| +16.45 | 0.00766 | 0.00911 | 0.00729 | 0.00689 |
| +16.70 | 0.00766 | 0.00891 | 0.00735 | 0.007 |
| +16.95 | 0.00772 | 0.00876 | 0.00739 | 0.00718 |
| +17.20 | 0.0078 | 0.00881 | 0.00738 | 0.00724 |
| +17.45 |  | 0.00899 | 0.00734 |  |
| +17.70 |  | 0.00915 | 0.00731 |  |
| +17.95 |  | 0.00919 |  |  |
| +18.20 |  | 0.00908 |  |  |
| +18.45 |  | 0.00882 |  |  |

| Element | Phase | Reference | Up to five most prominent maxima, in eV (height in Mb) | Misfit to the reference (%) | Shift that aligns them (eV) |
| --- | --- | --- | --- | --- | --- |
| N | Ta3Al5Te12N2 (S1) | AlN | -1.2 (1.57), +5.9 (0.831) | 34.2 | shapes differ |
| N | AlN | AlN | +0.7 (1.94), +3.2 (1.85), +6.1 (1.71), +10.9 (0.643), +14.2 (0.586) | the reference |  |
| Al | Ta3Al5Te12N2 (S1) | Al2Te3 | +0.9 (0.33), +11.4 (0.117) | 18.2 | shapes differ |
| Al | Al2Te3 | Al2Te3 | +0.6 (0.467), +7.5 (0.134) | the reference |  |
| Al | AlN | Al2Te3 | +1.7 (0.347), +7.2 (0.365), +11.1 (0.204), +15.8 (0.107) | 54.4 | shapes differ |
| Te | Ta3Al5Te12N2 (S1) | Al2Te3 | -0.9 (0.00575), +1.4 (0.0134), +7.6 (0.00897), +12.0 (0.00866) | 17.9 | shapes differ |
| Te | Al2Te3 | Al2Te3 | +0.9 (0.0173), +8.5 (0.00937), +16.2 (0.0092) | the reference |  |
| Te | TaTe3 | Al2Te3 | +1.0 (0.016), +10.4 (0.0097), +14.4 (0.009) | 17.4 | shapes differ |
| Te | TaTe2 | Al2Te3 | +2.1 (0.0139), +8.6 (0.0103), +15.3 (0.00778) | 27.2 | shapes differ |

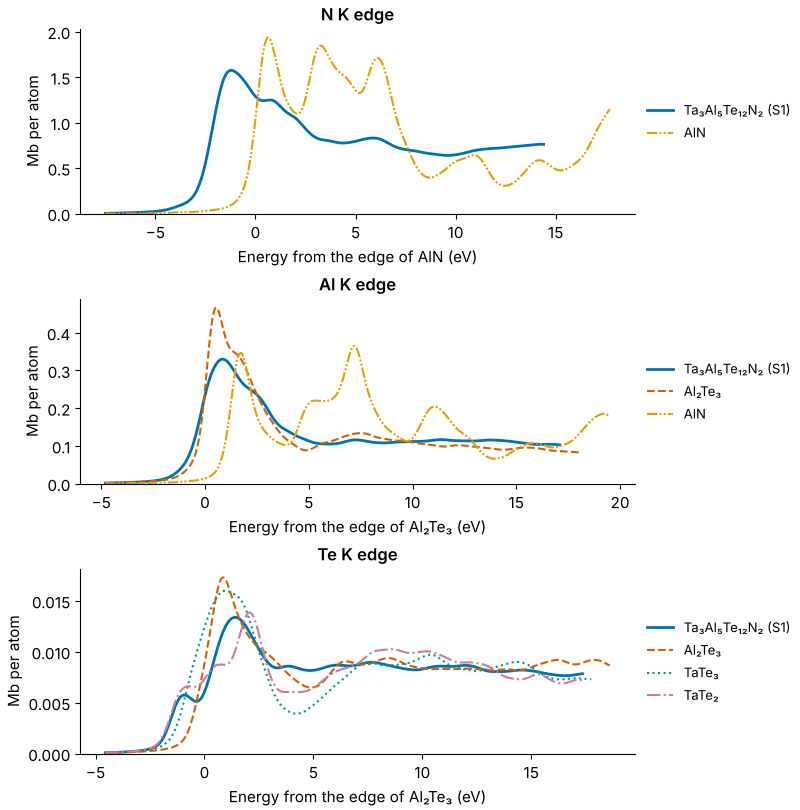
The K edges of a powder of Ta3Al5Te12N2 (S1) and of its competing phases, with a whole core hole, in r²SCAN. Lines are broadened by a Gaussian of 0.7 eV and a Lorentzian of 0.4 eV. The hole's lifetime isn't included, and would blur a heavy element's edge much more.

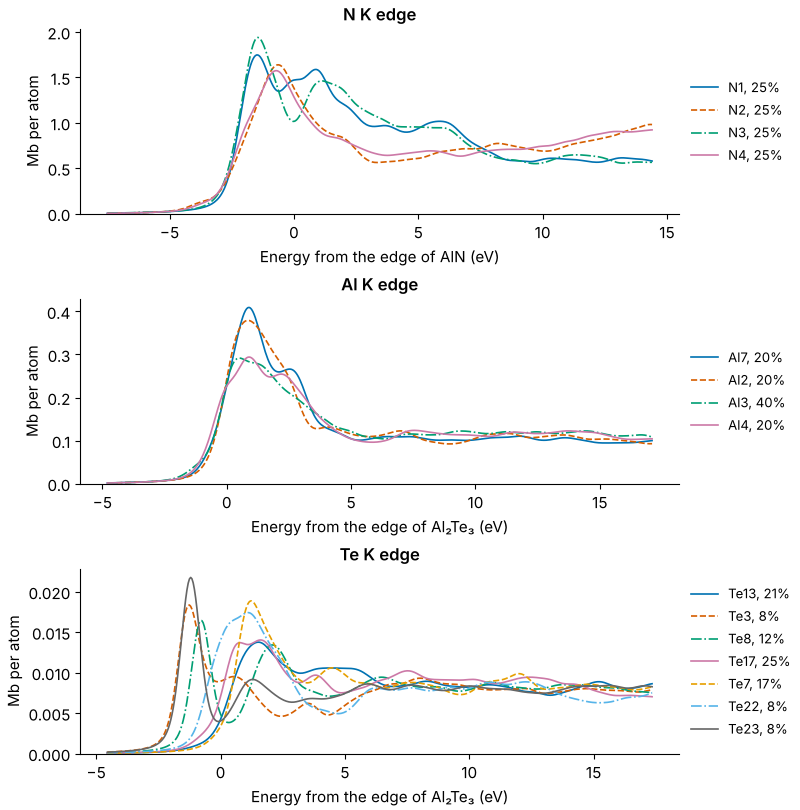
The K edges of single sites of Ta3Al5Te12N2 (S2), each with the share of the element's atoms that it stands for.

Each is the whole time from the start to the converged result. Like runs can differ several times over from one machine to another.

```
```

